# Simulated properties of La2CeZn3Pb3Br21, polymorph F3

The nominal charges in La2CeZn3Pb3Br21 are La +3, Ce +3, Zn +2, Pb +2 and Br -1. A structure search gave the polymorphs and their orderings their names. “The learned potential” is the interatomic potential of that search. Our DFT code, like VASP, is a plane-wave DFT code. r²SCAN+EpsX is a hybrid whose share of exact exchange is set by the crystal's calculated ε∞. These logs supplement a report on the compound, whose other calculations supply the inputs that aren't derived here.

F3-1, one ordering of polymorph F3, as partly relaxed in r²SCAN+rVV10 with no U, in fractional coordinates:
P1; a 10.486, b 12.198, c 15.737, α 67.8, β 77.9, γ 89.9
La 0.226 0.317 0.827
La 0.563 0.984 0.160
La 0.823 0.661 0.174
La 0.883 0.657 0.497
Ce 0.489 0.992 0.837
Ce 0.145 0.335 0.508
Zn 0.796 0.801 0.694
Zn 0.305 0.669 0.789
Zn 0.135 0.464 0.033
Zn 0.644 0.337 0.121
Zn 0.476 0.132 0.361
Zn 0.071 0.040 0.443
Pb 0.383 0.680 0.491
Pb 0.321 0.618 0.197
Pb 0.723 0.343 0.824
Pb 0.644 0.290 0.530
Pb 0.063 0.007 0.156
Pb 0.985 0.949 0.861
Br 0.764 0.079 0.791
Br 0.857 0.713 0.970
Br 0.609 0.776 0.817
Br 0.504 0.841 0.035
Br 0.001 0.876 0.706
Br 0.862 0.599 0.708
Br 0.945 0.241 0.896
Br 0.094 0.540 0.871
Br 0.489 0.264 0.738
Br 0.561 0.717 0.273
Br 0.695 0.456 0.958
Br 0.596 0.486 0.190
Br 0.362 0.789 0.626
Br 0.195 0.490 0.642
Br 0.103 0.748 0.123
Br 0.186 0.382 0.307
Br 0.943 0.441 0.150
Br 0.835 0.506 0.371
Br 0.338 0.545 0.040
Br 0.198 0.268 0.036
Br 0.282 0.906 0.232
Br 0.429 0.209 0.202
Br 0.826 0.934 0.069
Br 0.887 0.385 0.607
Br 0.036 0.125 0.288
Br 0.937 0.153 0.522
Br 0.436 0.499 0.817
Br 0.532 0.157 0.977
Br 0.425 0.410 0.456
Br 0.520 0.049 0.635
Br 0.277 0.107 0.480
Br 0.170 0.176 0.699
Br 0.673 0.214 0.373
Br 0.532 0.934 0.371
Br 0.604 0.568 0.563
Br 0.761 0.868 0.537
Br 0.149 0.602 0.405
Br 0.229 0.051 0.937
Br 0.107 0.832 0.485
Br 0.261 0.819 0.857
Br 0.772 0.166 0.152
Br 0.867 0.824 0.306
La has 8 Br at 2.94–3.46 Å; Ce has 7 or 8 Br at 2.92–3.43 Å; Zn has 4 Br at 2.36–2.57 Å; Pb has 6 or 7 Br at 2.87–3.44 Å (uncounted ones from 3.45).
By those neighbours, the La polyhedra share edges with one another and form isolated groups; no two Ce share an anion; the Zn polyhedra share corners with one another and form isolated groups; the Pb polyhedra share corners and edges with one another and form isolated groups. All the bonds between cations and anions together form a three-dimensional network.

A calculation below may use another cell or other axes, or relax the structure again.

## Magnetism of La2CeZn3Pb3Br21, polymorph F3

These runs look for the magnetic ground state. They fix a Hubbard U, try several fillings of the open shells, and go on to compare spin orders where there are any to compare.

Starting structure, polymorph F3 (state F3-46), as r²SCAN+rVV10 relaxed it
atoms  volume (Å³ an atom)
60     30.234

Our DFT code, linear response in r²SCAN+U, polymorph F3, in a first state, with U in = Ce 4.0 eV, cell repeated 1×1×1
Crystal: 60 atoms, lattice volume = 1814.057 Å³
The response gave no U.

Mean energy of the shell's filled levels (eV), polymorph F3, and the U at which r²SCAN+U meets HSE06: U in + (HSE06 − at U in) / (at U in + 1 − at U in)
element  measured from                       HSE06  at U in  at U in + 1  U (eV)
Ce       the mean of the filled Br p levels  1.175  0.284    -0.247       2.32

Our DFT code, linear response in r²SCAN+U, polymorph F3, in the lowest state of an earlier search, with U in = Ce 2.32 eV, cell repeated 1×1×1
Crystal: 60 atoms, lattice volume = 1814.057 Å³
Ce (atom 48 and its equivalents): n₀ = 1.1546, χ₀ = -0.0620 eV⁻¹, χ = -0.0498 eV⁻¹, U = 3.945 eV
Ce (atom 50 and its equivalents): n₀ = 1.1554, χ₀ = -0.0631 eV⁻¹, χ = -0.0504 eV⁻¹, U = 3.997 eV

Our DFT code, linear response in r²SCAN+U, polymorph F3, in the lowest state of the search below, with U in = Ce 3.97 eV, cell repeated 1×1×1
Crystal: 60 atoms, lattice volume = 1814.057 Å³
Ce (atom 48 and its equivalents): n₀ = 1.1197, χ₀ = -0.0420 eV⁻¹, χ = -0.0367 eV⁻¹, U = 3.458 eV
Ce (atom 50 and its equivalents): n₀ = 1.1202, χ₀ = -0.0427 eV⁻¹, χ = -0.0371 eV⁻¹, U = 3.512 eV

U by element, polymorph F3. The U used comes from the state before the last search, as the mean over that element's sites, and the last column is how far it moves when recalculated in that search's lowest state
element  U used (eV)  from             change (eV)
Ce       3.97         linear response  -0.48

Occupation-matrix control in r²SCAN+U, polymorph F3, Ce with 1 electrons: 11 of 11 starts converged (its two orbital bases give 11 distinct high-spin fillings), and the lowest 10 are listed.

start                above lowest (eV an ion)  gap (eV)  moments (μB)
↑ x(x2-3y2), ↓ none  0.0000                    3.46      Ce +0.99,+0.99
↑ yz2, ↓ none        0.0000                    3.46      Ce +0.99,+0.99
↑ y3, ↓ none         0.0000                    3.46      Ce +0.99,+0.99
↑ x3, ↓ none         0.0000                    3.46      Ce +0.99,+0.99
↑ xyz, ↓ none        0.0020                    3.46      Ce +0.99,+0.99
↑ xz2, ↓ none        0.0121                    3.46      Ce +0.99,+0.99
↑ x(y2-z2), ↓ none   0.0125                    3.46      Ce +0.99,+0.99
↑ z(x2-y2), ↓ none   0.0228                    3.46      Ce +0.99,+0.99
↑ y(z2-x2), ↓ none   0.0355                    3.46      Ce +0.99,+0.99
↑ z3, ↓ none         0.1829                    3.19      Ce +0.99,+0.99

The routes to the ground state at that U, polymorph F3. Each is named for its start, which the run is free to leave. The fillings tried have the nominal charge's count of electrons, or one within an electron of it. Where none of them beat the state that the search began with, an element's lowest filling is that state's
route                          E (eV)         gap (eV)  moments (μB)
lowest of all                  -247106.64084  3.464     Ce +0.99,+0.99
each element's lowest filling  -247106.64084  3.464     Ce +0.99,+0.99
Our code's search              -247106.64015  3.464     Ce +0.99,-0.99
U-ramping                      not converged            none

Unlike fillings after relaxation of the cell and atoms in r²SCAN+U+D4, polymorph F3. The spin orders are calculated on filling 2
state      atoms  volume (Å³ an atom)  space group  E (eV)         gap (eV)  moments (μB)
filling 1  60     30.718               P1           -247112.75683  3.447     Ce +0.99,+0.99
filling 2  60     30.731               P1           -247112.757    3.449     Ce +0.99,+0.99

The primitive cell to which the supercells and wavevectors below refer, and its spins, polymorph F3
a =  10.5191  -0.0127   0.0230  (Å; length 10.519)
b =   0.0431  12.2759  -0.0167  (Å; length 12.276)
c =   3.3675   6.0212  14.2778  (Å; length 15.857)
element  fractional position   moment (μB)
Ce       0.2227 0.3189 0.8254  +0.99
Ce       0.8253 0.6608 0.1729  +0.99

Collinear spin orders in r²SCAN+U, polymorph F3, with the occupation matrices held (which in tests changed such energies by up to about a third): the lowest 14 of 19, each against parallel spins in its own supercell (rows of the matrix on the primitive cell)
supercell    spins  above parallel (meV a primitive cell)  gap (eV)
100/010/001  ud     -0.005                                 3.45
101/010/002  uddu   -0.003                                 3.45
100/010/002  uudd   -0.003                                 3.46
200/010/001  uudd   -0.003                                 3.45
100/011/002  uddu   -0.002                                 3.46
100/011/002  uuud   -0.002                                 3.46
100/010/002  uuud   -0.002                                 3.46
101/011/002  uuud   -0.002                                 3.45
101/010/002  uuud   -0.002                                 3.45
110/020/001  uddu   -0.002                                 3.45
100/020/001  uudd   -0.002                                 3.45
101/011/002  uudd   -0.001                                 3.45
100/020/001  uddu   -0.001                                 3.45
101/011/002  uddu   -0.001                                 3.45

The order that is called the lowest from here on, polymorph F3
uu in 100/010/001
It lies 0.005 meV a primitive cell above ud in 100/010/001, and is taken because a near-tie goes to the earlier supercell in a fixed list, and to parallel spins.

Heisenberg fit, E = −Σ J s·s′ over pairs of unit spins within 13.35 Å, polymorph F3: 19 orders, rms energy 0.002 meV, rms miss of an order that is left out 0.001 meV
pair   distance (Å)  pairs a cell  J (meV)  error (meV)
Ce–Ce  8.35–8.35     1             -0.001   0.000
Ce–Ce  8.55–8.55     1             -0.001   0.000
Ce–Ce  10.20–10.20   1             -0.000   0.000
Ce–Ce  10.52–10.52   2             0.000    0.000
Ce–Ce  10.81–10.81   1             -0.000   0.000
Ce–Ce  10.99–10.99   1             0.000    0.000
Ce–Ce  11.30–11.30   1             -0.000   0.000
Ce–Ce  12.28–12.28   2             0.000    0.000

Our DFT code, HSE06, polymorph F3, the lowest order, run in supercell 100/010/001
Crystal: 60 atoms, lattice volume = 1843.852 Å³
Magnetization: 2.0000 μB (260.0000 up, 258.0000 down)
Absolute magnetization: 2.1580 μB (∫|ρ↑−ρ↓|, with the PAW one-centre terms)
E sigma→0 (E₀):  -246606.155417 eV

Our DFT code, HSE06, polymorph F3, a rival (ud in 100/010/001), run in supercell 100/010/001
Crystal: 60 atoms, lattice volume = 1843.852 Å³
Magnetization: 0.0000 μB (259.0000 up, 259.0000 down)
Absolute magnetization: 2.1568 μB (∫|ρ↑−ρ↓|, with the PAW one-centre terms)
E sigma→0 (E₀):  -246606.155418 eV

That rival above the lowest order, polymorph F3. It is the closest among the orders that fit one supercell with the lowest, kept their moments before the hybrid and differ from it in the fitted pairs' alignments. The hybrid's difference is rounded to a hundredth of a meV
functional  meV a primitive cell
r²SCAN+U    -0.005
HSE06       -0.000

No Monte Carlo for polymorph F3, as the fit doesn't determine the couplings: the orders' rms energy is under a tenth of a meV
range of the orders' energies, a spin, over k_B (K): 0.0316

The lowest order after its own relaxation in r²SCAN+U+D4, polymorph F3
state         atoms  volume (Å³ an atom)  space group  E (eV)       gap (eV)  moments (μB)
lowest order  60     30.731               P1           -247112.757  3.449     Ce +0.99,+0.99



Our DFT code, the run with spin–orbit coupling, polymorph F3. Fully relativistic potentials give this energy a zero of its own.
r²SCAN+U gives a shell that isn't half full too little orbital moment, in an f shell by several times, so its orbital and total moments here are unreliable
Magnetization: |M| = 1.9811 μB,  M = (-1.9811, -0.0002, +0.0003) μB
E sigma→0 (E₀):  -246662.153124 eV
--- Hubbard shell moments (per corrected site; Tr N in electrons; μ in μ_B) ---
  shell 0 (Ce): Tr N=1.1163  μ_S=(-0.9971, +0.0002, +0.0000)  μ_L=(+0.2029, +0.0060, -0.0024)  μ=(-0.7942, +0.0061, -0.0024)
  shell 1 (Ce): Tr N=1.1169  μ_S=(-0.9980, -0.0002, +0.0003)  μ_L=(+0.2026, +0.0012, -0.0043)  μ=(-0.7954, +0.0010, -0.0039)

Our DFT code, high-frequency dielectric tensor by linear response in HSE06, polymorph F3, and the hybrid's share of exact exchange
  4.084    0.038   -0.067
  0.038    4.074    0.022
 -0.067    0.022    4.113
3 / trace = 3 / 12.271 = 0.244
Our DFT code warned that the k-mesh looks too coarse for this response.

On the structure relaxed in r2SCAN+EpsX+D4, polymorph F3 (60 atoms, P1, 30.414 Å³ an atom). The gaps are between the points of a coarse k-mesh, and so are upper limits
method and order              E (eV)         gap (eV)  net moment (μB)  moments (μB)
r2SCAN+EpsX+D4, lowest order  -247070.08338  5.229     2.0              Ce +0.99,+0.99
HSE06+D4, lowest order        -246621.66206  4.274     2.0              Ce +0.99,+0.99

The lowest order's own cell after that relaxation, and its moments over 0.3 μB, polymorph F3
a =  10.4910  -0.0044   0.0215  (Å; length 10.491)
b =   0.0526  12.2191  -0.0127  (Å; length 12.219)
c =   3.3613   6.0006  14.2358  (Å; length 15.810)
element  fractional position   moment (μB)
Ce       0.2216 0.3191 0.8250  +0.99
Ce       0.8259 0.6603 0.1732  +0.99

### Limits

An order is the lowest only among the collinear ones that were tried, and on the one state of the open shells that they started from. Any temperature is for classical spins with fitted couplings. For an open f shell that isn't half filled, those leave out the shell's large anisotropy, and the temperature is no prediction.

## Charges and bonding of La2CeZn3Pb3Br21 in polymorph F3

Values are for ordering F3-1 (P1) alone. It stands for 99% of this polymorph's weight at 300 K, which includes any orderings that have no DFT of their own.

Bader's analysis divides space at the surfaces across which the electron density has no gradient, so that each nucleus has a basin. The basins were found in the density of all electrons, rebuilt from the projector-augmented waves, with the weights of Yu and Trinkle in critic2. The smooth valence density was then added up in them, since a grid can't resolve the cusps at the nuclei.

The cell has 60 atoms, and these vectors in Å, which fix the axes x, y and z and all fractional coordinates: a₁ = (10.4864, 0.0000, 0.0000); a₂ = (0.0261, 12.1980, 0.0000); a₃ = (3.2934, 5.9356, 14.1973). The density is that of r²SCAN+rVV10 in VASP at 600 eV, on a 2×2×2 mesh of k-points, and is tabulated on a grid of 180×216×270 points. A Hubbard U − J of 7.1 eV on the f shell of Ce is added, as calculated in VASP for this composition, from linear response, and the structure is kept as it was relaxed, without a U and with the relaxation's own spins. The spins are parallel, as in the relaxation, which need not be the lowest order.

```
       N       E                     dE             d eps       ncg     rms          rms(c)
DAV:   1     0.742894592490E+04    0.74289E+04   -0.21842E+05 15690   0.325E+03
DAV:   2     0.207842142213E+04   -0.53505E+04   -0.47572E+04 13215   0.859E+02
DAV:   3    -0.324930953395E+03   -0.24034E+04   -0.22218E+04 16065   0.474E+02
DAV:   4    -0.112327371143E+04   -0.79834E+03   -0.71693E+03 20505   0.297E+02
DAV:   5    -0.127871355709E+04   -0.15544E+03   -0.14890E+03 20700   0.153E+02
DAV:   6    -0.130580361555E+04   -0.27090E+02   -0.26432E+02 21120   0.565E+01    0.586E+01
DAV:   7    -0.119364855276E+04    0.11216E+03   -0.93273E+01 18030   0.815E+01    0.415E+01
DAV:   8    -0.119705163700E+04   -0.34031E+01   -0.44301E+01 20655   0.285E+01    0.387E+01
DAV:   9    -0.119689566836E+04    0.15597E+00   -0.11082E+01 20865   0.155E+01    0.283E+01
DAV:  10    -0.119555137796E+04    0.13443E+01   -0.50540E+00 20850   0.897E+00    0.190E+01
DAV:  11    -0.119782173918E+04   -0.22704E+01   -0.49656E+01 20115   0.794E+00    0.260E+01
DAV:  12    -0.119784871646E+04   -0.26977E-01   -0.19593E+00 20280   0.643E+00    0.294E+01
DAV:  13    -0.119786494828E+04   -0.16232E-01   -0.24525E-01 21120   0.244E+00    0.310E+01
DAV:  14    -0.119782307417E+04    0.41874E-01   -0.39835E-01 21000   0.141E+00    0.304E+01
DAV:  15    -0.119791835343E+04   -0.95279E-01   -0.15385E+00 20595   0.977E-01    0.290E+01
DAV:  16    -0.119812372409E+04   -0.20537E+00   -0.41279E+00 20085   0.114E+00    0.284E+01
DAV:  17    -0.119861369191E+04   -0.48997E+00   -0.54372E+00 20115   0.222E+00    0.276E+01
DAV:  18    -0.119833752193E+04    0.27617E+00   -0.14408E+00 20730   0.380E+00    0.252E+01
DAV:  19    -0.119707924384E+04    0.12583E+01   -0.10823E+00 20010   0.356E+00    0.211E+01
DAV:  20    -0.119600434572E+04    0.10749E+01   -0.24461E+00 18855   0.464E+00    0.174E+01
DAV:  21    -0.119571983314E+04    0.28451E+00   -0.22536E+00 20865   0.321E+00    0.152E+01
DAV:  22    -0.119537198706E+04    0.34785E+00   -0.26236E+00 19860   0.254E+00    0.894E+00
DAV:  23    -0.119540522482E+04   -0.33238E-01   -0.53315E-01 20655   0.273E+00    0.105E+01
DAV:  24    -0.119443098638E+04    0.97424E+00   -0.57607E-01 20370   0.357E+00    0.128E+01
DAV:  25    -0.119376975387E+04    0.66123E+00   -0.52023E-01 20745   0.199E+00    0.150E+01
DAV:  26    -0.119338528131E+04    0.38447E+00   -0.14063E-01 20115   0.911E-01    0.151E+01
DAV:  27    -0.119343793727E+04   -0.52656E-01   -0.45943E-01 18630   0.870E-01    0.148E+01
DAV:  28    -0.119273163316E+04    0.70630E+00   -0.66930E+00 16995   0.287E+00    0.149E+01
DAV:  29    -0.119198353921E+04    0.74809E+00   -0.10666E+00 20565   0.157E+00    0.136E+01
DAV:  30    -0.119211196290E+04   -0.12842E+00   -0.43670E-02 20880   0.611E-01    0.132E+01
DAV:  31    -0.119206405146E+04    0.47911E-01   -0.58800E-03 21105   0.275E-01    0.130E+01
DAV:  32    -0.119216225742E+04   -0.98206E-01   -0.10791E-03 18495   0.140E-01    0.129E+01
DAV:  33    -0.119203525641E+04    0.12700E+00   -0.31773E-03 17190   0.184E-01    0.129E+01
DAV:  34    -0.119208391877E+04   -0.48662E-01   -0.19951E-02 19965   0.471E-01    0.129E+01
DAV:  35    -0.119036605249E+04    0.17179E+01   -0.22853E-01 17535   0.104E+00    0.130E+01
DAV:  36    -0.119470384950E+04   -0.43378E+01   -0.37733E-01 16965   0.129E+00    0.122E+01
DAV:  37    -0.119915872167E+04   -0.44549E+01   -0.35172E+00 17610   0.300E+00    0.101E+01
DAV:  38    -0.119931548708E+04   -0.15677E+00   -0.86539E-01 20205   0.174E+00    0.874E+00
DAV:  39    -0.119931696530E+04   -0.14782E-02   -0.19652E-01 20895   0.109E+00    0.821E+00
DAV:  40    -0.119950265192E+04   -0.18569E+00   -0.57916E-02 20955   0.790E-01    0.690E+00
DAV:  41    -0.119970826641E+04   -0.20561E+00   -0.14288E-01 19530   0.104E+00    0.583E+00
DAV:  42    -0.119986915749E+04   -0.16089E+00   -0.10210E-01 19980   0.106E+00    0.474E+00
DAV:  43    -0.119991979106E+04   -0.50634E-01   -0.42102E-02 20715   0.671E-01    0.368E+00
DAV:  44    -0.119993499842E+04   -0.15207E-01   -0.35407E-02 21030   0.449E-01    0.343E+00
DAV:  45    -0.119992581664E+04    0.91818E-02   -0.10197E-01 19410   0.671E-01    0.337E+00
DAV:  46    -0.119993177646E+04   -0.59598E-02   -0.28776E-01 20010   0.929E-01    0.306E+00
DAV:  47    -0.119993925008E+04   -0.74736E-02   -0.57938E-02 20820   0.529E-01    0.247E+00
DAV:  48    -0.119993945215E+04   -0.20207E-03   -0.33808E-03 19755   0.200E-01    0.235E+00
DAV:  49    -0.119994643996E+04   -0.69878E-02   -0.21958E-02 17205   0.303E-01    0.223E+00
DAV:  50    -0.119994148166E+04    0.49583E-02   -0.24295E-01 19305   0.696E-01    0.219E+00
DAV:  51    -0.119994971672E+04   -0.82351E-02   -0.10719E-01 20055   0.493E-01    0.206E+00
DAV:  52    -0.119995784864E+04   -0.81319E-02   -0.13460E-02 20190   0.350E-01    0.151E+00
DAV:  53    -0.119996305535E+04   -0.52067E-02   -0.30213E-03 19140   0.179E-01    0.141E+00
DAV:  54    -0.119996694259E+04   -0.38872E-02   -0.12964E-02 16545   0.258E-01    0.126E+00
DAV:  55    -0.119997398926E+04   -0.70467E-02   -0.34075E-02 20010   0.324E-01    0.112E+00
DAV:  56    -0.119997955744E+04   -0.55682E-02   -0.88440E-03 20250   0.231E-01    0.112E+00
DAV:  57    -0.119998825530E+04   -0.86979E-02   -0.18042E-02 18870   0.434E-01    0.903E-01
DAV:  58    -0.119999277230E+04   -0.45170E-02   -0.14607E-02 19980   0.256E-01    0.123E+00
DAV:  59    -0.119999635429E+04   -0.35820E-02   -0.47376E-03 18330   0.214E-01    0.112E+00
DAV:  60    -0.120000068471E+04   -0.43304E-02   -0.98813E-03 19110   0.305E-01    0.981E-01
DAV:  61    -0.120000687389E+04   -0.61892E-02   -0.13790E-02 19545   0.364E-01    0.809E-01
DAV:  62    -0.120001057717E+04   -0.37033E-02   -0.10117E-02 19515   0.272E-01    0.848E-01
DAV:  63    -0.120001214769E+04   -0.15705E-02   -0.66761E-03 18810   0.149E-01    0.900E-01
DAV:  64    -0.120001301995E+04   -0.87226E-03   -0.14062E-03 15360   0.991E-02    0.907E-01
DAV:  65    -0.120001459929E+04   -0.15793E-02   -0.43527E-03 17145   0.192E-01    0.770E-01
DAV:  66    -0.120001574988E+04   -0.11506E-02   -0.13062E-02 18480   0.330E-01    0.571E-01
DAV:  67    -0.120001590782E+04   -0.15794E-03   -0.73124E-03 17595   0.245E-01    0.709E-01
DAV:  68    -0.120001636591E+04   -0.45809E-03   -0.41694E-03 15090   0.131E-01    0.604E-01
DAV:  69    -0.120001677991E+04   -0.41400E-03   -0.22702E-03 12165   0.967E-02    0.525E-01
DAV:  70    -0.120001701939E+04   -0.23948E-03   -0.13816E-03 12450   0.782E-02    0.469E-01
DAV:  71    -0.120001716338E+04   -0.14399E-03   -0.10126E-03 11175   0.698E-02    0.420E-01
DAV:  72    -0.120001718253E+04   -0.19148E-04   -0.10719E-02 16935   0.221E-01    0.230E-01
DAV:  73    -0.120001769166E+04   -0.50913E-03   -0.47578E-03 13320   0.126E-01    0.197E-01
DAV:  74    -0.120001777415E+04   -0.82488E-04   -0.82972E-04 11985   0.709E-02    0.165E-01
DAV:  75    -0.120001782927E+04   -0.55120E-04   -0.38957E-04 11400   0.521E-02    0.133E-01
DAV:  76    -0.120001787688E+04   -0.47613E-04   -0.31056E-04 10185   0.461E-02    0.117E-01
DAV:  77    -0.120001791920E+04   -0.42317E-04   -0.26329E-04  9840   0.367E-02    0.106E-01
DAV:  78    -0.120001795000E+04   -0.30798E-04   -0.17641E-04  9300   0.346E-02    0.919E-02
DAV:  79    -0.120001797977E+04   -0.29775E-04   -0.20658E-04  8850   0.332E-02    0.788E-02
DAV:  80    -0.120001802170E+04   -0.41928E-04   -0.20310E-04  9525   0.358E-02    0.656E-02
DAV:  81    -0.120001807988E+04   -0.58182E-04   -0.49534E-04  9615   0.406E-02    0.485E-02
DAV:  82    -0.120001813797E+04   -0.58091E-04   -0.42053E-04  9990   0.425E-02    0.398E-02
DAV:  83    -0.120001816390E+04   -0.25932E-04   -0.10066E-04  8040   0.283E-02    0.404E-02
DAV:  84    -0.120001818092E+04   -0.17019E-04   -0.40631E-05  7560   0.264E-02
   1 F= -.12000182E+04 E0= -.12000182E+04  d E =-.307442E-18  mag=     2.0000
```

This is critic2's table, with the atoms in order of atomic number. Volumes are in bohr³, each of 0.14818 Å³. The last column has the valence electrons in each basin, and the columns cp, ncp and mult, which label the sites, aren't used. Nor are Pop and Lap, the sums of the whole density and its Laplacian, which the cusps spoil.

```
* Integrated atomic properties
# Integrable properties 1 to 4
# Id   cp   ncp   Name  Z   mult     Volume            Pop             Lap          electrons
  1    1    1      Zn   30  --   9.34083121E+01  2.81761812E+01 -1.23287253E+00  1.09770292E+01
  2    2    2      Zn   30  --   9.01106813E+01  2.85544254E+01 -1.88355008E-01  1.09636851E+01
  3    3    3      Zn   30  --   9.35457895E+01  2.90715599E+01 -1.12873895E+00  1.09768351E+01
  4    4    4      Zn   30  --   9.00269169E+01  2.93125173E+01 -3.12260686E-01  1.09648522E+01
  5    5    5      Zn   30  --   9.25416016E+01  2.79945228E+01 -5.37730790E-01  1.09795157E+01
  6    6    6      Zn   30  --   9.19762545E+01  2.79721394E+01 -1.99593514E-01  1.09632474E+01
  7    7    7      Br   35  --   2.40184308E+02  3.43405407E+01  3.96845609E+00  7.64961762E+00
  8    8    8      Br   35  --   2.43515037E+02  4.01667553E+01  3.09385792E+00  7.60874877E+00
  9    9    9      Br   35  --   2.40290137E+02  3.43735493E+01  7.94791266E-01  7.58287303E+00
  10   10   10     Br   35  --   2.42952720E+02  3.45259854E+01 -1.81673369E+00  7.69109184E+00
  11   11   11     Br   35  --   2.37606687E+02  3.50639011E+01 -2.04168256E-01  7.53329392E+00
  12   12   12     Br   35  --   2.32224115E+02  3.56514131E+01  1.01090883E+00  7.61122131E+00
  13   13   13     Br   35  --   2.41893034E+02  4.73884101E+01  8.76256182E+00  7.62752282E+00
  14   14   14     Br   35  --   2.26198426E+02  3.75695920E+01 -1.87422217E+00  7.54425450E+00
  15   15   15     Br   35  --   2.15749598E+02  3.55525754E+01 -1.33274887E+00  7.67908378E+00
  16   16   16     Br   35  --   2.21708565E+02  3.51922631E+01  7.90768855E-01  7.68364035E+00
  17   17   17     Br   35  --   2.42548903E+02  3.46227726E+01  7.21263766E-01  7.51453161E+00
  18   18   18     Br   35  --   2.31580807E+02  3.45884134E+01  1.41047433E+00  7.59817947E+00
  19   19   19     Br   35  --   2.41318319E+02  3.49708587E+01  4.07040362E-01  7.51369326E+00
  20   20   20     Br   35  --   2.33378279E+02  3.80572972E+01  3.81575932E+00  7.66091757E+00
  21   21   21     Br   35  --   2.38347527E+02  3.42310661E+01  1.02251312E+00  7.64343988E+00
  22   22   22     Br   35  --   2.41192002E+02  3.42410767E+01 -2.95958229E+00  7.62332704E+00
  23   23   23     Br   35  --   2.40023239E+02  3.45221610E+01 -3.47339738E-01  7.57292382E+00
  24   24   24     Br   35  --   2.41059576E+02  3.47231537E+01 -1.84067033E+00  7.68414572E+00
  25   25   25     Br   35  --   2.37847163E+02  3.48621180E+01 -1.16165705E+00  7.52329463E+00
  26   26   26     Br   35  --   2.30754385E+02  3.44400798E+01  4.99591795E+00  7.60410320E+00
  27   27   27     Br   35  --   2.38745140E+02  3.43172863E+01 -4.28548949E-01  7.62833833E+00
  28   28   28     Br   35  --   2.25909785E+02  3.54408935E+01  1.97315918E-01  7.54337144E+00
  29   29   29     Br   35  --   2.17938255E+02  3.43973689E+01 -3.65551029E+00  7.67766720E+00
  30   30   30     Br   35  --   2.19906135E+02  3.51570925E+01  7.16686187E-01  7.68480455E+00
  31   31   31     Br   35  --   2.43968446E+02  3.43966882E+01 -4.58686268E-01  7.52252849E+00
  32   32   32     Br   35  --   2.35796888E+02  3.47522285E+01  4.40754738E-01  7.59552253E+00
  33   33   33     Br   35  --   2.32263767E+02  3.43333463E+01 -6.39430469E-01  7.59922775E+00
  34   34   34     Br   35  --   2.34966884E+02  3.56919735E+01  9.14376144E-01  7.65994313E+00
  35   35   35     Br   35  --   2.38577001E+02  3.42577744E+01 -4.44238456E+00  7.64556296E+00
  36   36   36     Br   35  --   2.46665518E+02  3.42998187E+01 -3.62069055E+00  7.62134605E+00
  37   37   37     Br   35  --   2.25193635E+02  3.48232573E+01  8.26185543E-01  7.54976856E+00
  38   38   38     Br   35  --   2.43779564E+02  3.45662913E+01 -1.31621787E+00  7.69158143E+00
  39   39   39     Br   35  --   2.39720588E+02  4.22392068E+01  6.18590088E+00  7.51179989E+00
  40   40   40     Br   35  --   2.30380909E+02  3.59262524E+01  1.73238736E+00  7.59660137E+00
  41   41   41     Br   35  --   2.39662611E+02  3.50622202E+01 -3.01596430E-01  7.63156304E+00
  42   42   42     Br   35  --   2.43832155E+02  3.59240348E+01 -1.89718700E+00  7.57865546E+00
  43   43   43     Br   35  --   2.17321531E+02  3.64488822E+01  1.20903650E+00  7.68247258E+00
  44   44   44     Br   35  --   2.21672720E+02  3.78279459E+01 -8.98514030E-01  7.68606178E+00
  45   45   45     Br   35  --   2.27251022E+02  3.58697403E+01 -2.28779002E-01  7.59719953E+00
  46   46   46     Br   35  --   2.31452691E+02  3.68756142E+01 -5.65853592E-01  7.59984163E+00
  47   47   47     Br   35  --   2.32948858E+02  3.99810253E+01 -7.09580018E+00  7.59820358E+00
  48   48   48     Br   35  --   2.35532133E+02  3.53063102E+01  1.34862579E+00  7.65649118E+00
  49   49   49     La   57  --   1.42398095E+02  5.31982175E+01  1.22042669E-01  8.98291934E+00
  50   50   50     La   57  --   1.42392971E+02  5.32303161E+01  9.02314295E-01  8.98350642E+00
  51   51   51     La   57  --   1.43519492E+02  5.74570764E+01  1.26198172E+00  8.97912326E+00
  52   52   52     La   57  --   1.42798827E+02  5.58740920E+01 -4.22935790E-02  8.97844618E+00
  53   53   53     Ce   58  --   1.38970004E+02  5.60373584E+01  2.49561109E+00  9.95457284E+00
  54   54   54     Ce   58  --   1.38089778E+02  5.47389212E+01  7.38439057E-01  9.96174959E+00
  55   55   55     Pb   82  --   1.68017673E+02  7.93780203E+01  3.24978441E+00  1.47699098E+01
  56   56   56     Pb   82  --   1.68885829E+02  7.81389179E+01  1.78647949E+00  1.47715928E+01
  57   57   57     Pb   82  --   1.67543000E+02  7.80975954E+01 -3.76061153E+00  1.47689480E+01
  58   58   58     Pb   82  --   1.68625463E+02  8.73613590E+01  1.75181713E+00  1.47705922E+01
  59   59   59     Pb   82  --   1.68983388E+02  7.63133108E+01 -5.70276514E-02  1.47664624E+01
  60   60   60     Pb   82  --   1.69386197E+02  7.66373595E+01 -1.21282467E+01  1.47785553E+01
------------------------------------------------------------------------------------------------
  Sum                            1.22550793E+04  2.48452312E+03 -2.80238055E-11  5.30000000E+02
```

critic2 took 61.5 s, reading the grids included, with 16 threads (Intel(R) Xeon(R) Processor).

The basins hold 530.000 of the cell's 530 valence electrons, and fill 1816.02 of its 1816.02 Å³. An atom's charge is the valence count that the calculation gives it, less the electrons N in its basin. Its radius is that of a sphere of the basin's volume.

The moments are sums of VASP's spin density in soft-edged spheres round the atoms, as large as can be without overlapping (radii Ce 1.32 Å). They miss the spin between the spheres, so they can lie below VASP's projected moments.

| Site | Atoms | Fractional position | Valence | N | Charge (e) | Volume (Å³) | Radius (Å) | Moment in a sphere (μB) |
| --- | --- | --- | --- | --- | --- | --- | --- | --- |
| La1 | 1 | 0.226 0.317 0.827 | 11 | 8.983 | +2.017 | 21.10 | 1.71 | 0.00 |
| La2 | 1 | 0.563 0.984 0.160 | 11 | 8.983 | +2.017 | 21.10 | 1.71 | 0.00 |
| La3 | 1 | 0.823 0.661 0.174 | 11 | 8.979 | +2.021 | 21.27 | 1.72 | 0.00 |
| La4 | 1 | 0.883 0.657 0.497 | 11 | 8.978 | +2.022 | 21.16 | 1.72 | 0.00 |
| Ce1 | 1 | 0.489 0.992 0.837 | 12 | 9.955 | +2.045 | 20.59 | 1.70 | +1.00 |
| Ce2 | 1 | 0.145 0.335 0.508 | 12 | 9.962 | +2.038 | 20.46 | 1.70 | +1.00 |
| Zn1 | 1 | 0.796 0.801 0.694 | 12 | 10.977 | +1.023 | 13.84 | 1.49 | 0.00 |
| Zn2 | 1 | 0.305 0.669 0.789 | 12 | 10.964 | +1.036 | 13.35 | 1.47 | 0.00 |
| Zn3 | 1 | 0.135 0.464 0.033 | 12 | 10.977 | +1.023 | 13.86 | 1.49 | 0.00 |
| Zn4 | 1 | 0.644 0.337 0.121 | 12 | 10.965 | +1.035 | 13.34 | 1.47 | 0.00 |
| Zn5 | 1 | 0.476 0.132 0.361 | 12 | 10.979 | +1.021 | 13.71 | 1.48 | 0.00 |
| Zn6 | 1 | 0.071 0.040 0.443 | 12 | 10.963 | +1.037 | 13.63 | 1.48 | 0.00 |
| Pb1 | 1 | 0.383 0.680 0.491 | 16 | 14.770 | +1.230 | 24.90 | 1.81 | 0.00 |
| Pb2 | 1 | 0.321 0.618 0.197 | 16 | 14.772 | +1.228 | 25.03 | 1.81 | 0.00 |
| Pb3 | 1 | 0.723 0.343 0.824 | 16 | 14.769 | +1.231 | 24.83 | 1.81 | 0.00 |
| Pb4 | 1 | 0.644 0.290 0.530 | 16 | 14.771 | +1.229 | 24.99 | 1.81 | 0.00 |
| Pb5 | 1 | 0.063 0.007 0.156 | 16 | 14.767 | +1.233 | 25.04 | 1.81 | 0.00 |
| Pb6 | 1 | 0.985 0.949 0.861 | 16 | 14.779 | +1.221 | 25.10 | 1.82 | 0.00 |
| Br1 | 1 | 0.764 0.079 0.791 | 7 | 7.650 | -0.650 | 35.59 | 2.04 | 0.00 |
| Br2 | 1 | 0.857 0.713 0.970 | 7 | 7.609 | -0.609 | 36.09 | 2.05 | 0.00 |
| Br3 | 1 | 0.609 0.776 0.817 | 7 | 7.583 | -0.583 | 35.61 | 2.04 | 0.00 |
| Br4 | 1 | 0.504 0.841 0.035 | 7 | 7.691 | -0.691 | 36.00 | 2.05 | 0.00 |
| Br5 | 1 | 0.001 0.876 0.706 | 7 | 7.533 | -0.533 | 35.21 | 2.03 | 0.00 |
| Br6 | 1 | 0.862 0.599 0.708 | 7 | 7.611 | -0.611 | 34.41 | 2.02 | 0.00 |
| Br7 | 1 | 0.945 0.241 0.896 | 7 | 7.628 | -0.628 | 35.84 | 2.05 | 0.00 |
| Br8 | 1 | 0.094 0.540 0.871 | 7 | 7.544 | -0.544 | 33.52 | 2.00 | 0.00 |
| Br9 | 1 | 0.489 0.264 0.738 | 7 | 7.679 | -0.679 | 31.97 | 1.97 | 0.00 |
| Br10 | 1 | 0.561 0.717 0.273 | 7 | 7.684 | -0.684 | 32.85 | 1.99 | 0.00 |
| Br11 | 1 | 0.695 0.456 0.958 | 7 | 7.514 | -0.514 | 35.94 | 2.05 | 0.00 |
| Br12 | 1 | 0.596 0.486 0.190 | 7 | 7.598 | -0.598 | 34.32 | 2.02 | 0.00 |
| Br13 | 1 | 0.362 0.789 0.626 | 7 | 7.514 | -0.514 | 35.76 | 2.04 | 0.00 |
| Br14 | 1 | 0.195 0.490 0.642 | 7 | 7.661 | -0.661 | 34.58 | 2.02 | 0.00 |
| Br15 | 1 | 0.103 0.748 0.123 | 7 | 7.643 | -0.643 | 35.32 | 2.04 | 0.00 |
| Br16 | 1 | 0.186 0.382 0.307 | 7 | 7.623 | -0.623 | 35.74 | 2.04 | 0.00 |
| Br17 | 1 | 0.943 0.441 0.150 | 7 | 7.573 | -0.573 | 35.57 | 2.04 | 0.00 |
| Br18 | 1 | 0.835 0.506 0.371 | 7 | 7.684 | -0.684 | 35.72 | 2.04 | 0.00 |
| Br19 | 1 | 0.338 0.545 0.040 | 7 | 7.523 | -0.523 | 35.25 | 2.03 | 0.00 |
| Br20 | 1 | 0.198 0.268 0.036 | 7 | 7.604 | -0.604 | 34.19 | 2.01 | 0.00 |
| Br21 | 1 | 0.282 0.906 0.232 | 7 | 7.628 | -0.628 | 35.38 | 2.04 | 0.00 |
| Br22 | 1 | 0.429 0.209 0.202 | 7 | 7.543 | -0.543 | 33.48 | 2.00 | 0.00 |
| Br23 | 1 | 0.826 0.934 0.069 | 7 | 7.678 | -0.678 | 32.30 | 1.98 | 0.00 |
| Br24 | 1 | 0.887 0.385 0.607 | 7 | 7.685 | -0.685 | 32.59 | 1.98 | 0.00 |
| Br25 | 1 | 0.036 0.125 0.288 | 7 | 7.522 | -0.522 | 36.15 | 2.05 | 0.00 |
| Br26 | 1 | 0.937 0.153 0.522 | 7 | 7.596 | -0.596 | 34.94 | 2.03 | 0.00 |
| Br27 | 1 | 0.436 0.499 0.817 | 7 | 7.599 | -0.599 | 34.42 | 2.02 | 0.00 |
| Br28 | 1 | 0.532 0.157 0.977 | 7 | 7.660 | -0.660 | 34.82 | 2.03 | 0.00 |
| Br29 | 1 | 0.425 0.410 0.456 | 7 | 7.646 | -0.646 | 35.35 | 2.04 | 0.00 |
| Br30 | 1 | 0.520 0.049 0.635 | 7 | 7.621 | -0.621 | 36.55 | 2.06 | 0.00 |
| Br31 | 1 | 0.277 0.106 0.480 | 7 | 7.550 | -0.550 | 33.37 | 2.00 | 0.00 |
| Br32 | 1 | 0.170 0.176 0.699 | 7 | 7.692 | -0.692 | 36.12 | 2.05 | 0.00 |
| Br33 | 1 | 0.673 0.214 0.373 | 7 | 7.512 | -0.512 | 35.52 | 2.04 | 0.00 |
| Br34 | 1 | 0.532 0.934 0.371 | 7 | 7.597 | -0.597 | 34.14 | 2.01 | 0.00 |
| Br35 | 1 | 0.604 0.568 0.563 | 7 | 7.632 | -0.632 | 35.51 | 2.04 | 0.00 |
| Br36 | 1 | 0.761 0.868 0.537 | 7 | 7.579 | -0.579 | 36.13 | 2.05 | 0.00 |
| Br37 | 1 | 0.149 0.602 0.405 | 7 | 7.683 | -0.683 | 32.20 | 1.97 | 0.00 |
| Br38 | 1 | 0.229 0.051 0.937 | 7 | 7.686 | -0.686 | 32.85 | 1.99 | 0.00 |
| Br39 | 1 | 0.107 0.832 0.485 | 7 | 7.597 | -0.597 | 33.68 | 2.00 | 0.00 |
| Br40 | 1 | 0.261 0.819 0.857 | 7 | 7.600 | -0.600 | 34.30 | 2.02 | 0.00 |
| Br41 | 1 | 0.772 0.166 0.152 | 7 | 7.598 | -0.598 | 34.52 | 2.02 | 0.00 |
| Br42 | 1 | 0.867 0.824 0.306 | 7 | 7.657 | -0.657 | 34.90 | 2.03 | 0.00 |

For an error bar the charges were found again in r²SCAN+U with lighter settings: 500 eV, a 1×1×1 mesh, a grid of 144×180×216 points and no rVV10.

```
* Integrated atomic properties
# Integrable properties 1 to 4
# Id   cp   ncp   Name  Z   mult     Volume            Pop             Lap          electrons
  1    1    1      Zn   30  --   9.31585057E+01  2.83296477E+01  3.94576159E-01  1.09745037E+01
  2    2    2      Zn   30  --   9.02223943E+01  2.78273714E+01 -1.91131644E-01  1.09639965E+01
  3    3    3      Zn   30  --   9.33077706E+01  2.75353921E+01 -9.03148795E-01  1.09743927E+01
  4    4    4      Zn   30  --   9.01366603E+01  2.90583975E+01  1.53399492E+00  1.09652197E+01
  5    5    5      Zn   30  --   9.23206134E+01  2.81667330E+01 -1.90615474E+00  1.09771815E+01
  6    6    6      Zn   30  --   9.20727496E+01  2.87925186E+01 -7.64266976E-01  1.09632937E+01
  7    7    7      Br   35  --   2.40120442E+02  4.08076090E+01  1.53570856E+00  7.64933827E+00
  8    8    8      Br   35  --   2.43544776E+02  3.42496818E+01  4.85056501E+00  7.60989069E+00
  9    9    9      Br   35  --   2.40380130E+02  3.46619046E+01 -2.96299833E-01  7.58395398E+00
  10   10   10     Br   35  --   2.42948424E+02  3.41176797E+01 -1.13873674E-01  7.69209327E+00
  11   11   11     Br   35  --   2.37634004E+02  3.40754299E+01  1.52145693E+01  7.53561555E+00
  12   12   12     Br   35  --   2.32394849E+02  3.64843934E+01  2.14230243E-01  7.61285058E+00
  13   13   13     Br   35  --   2.41842992E+02  3.48767426E+01  1.09557122E+01  7.62890766E+00
  14   14   14     Br   35  --   2.26169026E+02  3.41038499E+01  9.76109509E-01  7.54399457E+00
  15   15   15     Br   35  --   2.15707047E+02  3.40938353E+01 -1.81505196E+00  7.67917329E+00
  16   16   16     Br   35  --   2.21680055E+02  4.36212087E+01 -1.06982531E+01  7.68467865E+00
  17   17   17     Br   35  --   2.42529895E+02  5.71134905E+01  4.23433067E-01  7.51634510E+00
  18   18   18     Br   35  --   2.31507356E+02  3.48222778E+01  4.69643093E+00  7.59555926E+00
  19   19   19     Br   35  --   2.41296858E+02  4.04663592E+01 -5.09885009E-02  7.51527417E+00
  20   20   20     Br   35  --   2.33358774E+02  3.51107414E+01 -3.34422071E-02  7.66238239E+00
  21   21   21     Br   35  --   2.38328093E+02  3.41545096E+01 -3.69010009E+00  7.64445837E+00
  22   22   22     Br   35  --   2.41201511E+02  3.68559653E+01  5.91989875E+00  7.62339779E+00
  23   23   23     Br   35  --   2.40124335E+02  3.41438526E+01  1.66252111E-02  7.57421746E+00
  24   24   24     Br   35  --   2.41011724E+02  3.67149581E+01 -3.32595736E+00  7.68522577E+00
  25   25   25     Br   35  --   2.37890203E+02  3.42405243E+01  3.00502077E+00  7.52550407E+00
  26   26   26     Br   35  --   2.30911166E+02  3.42939978E+01 -7.68806654E-01  7.60558230E+00
  27   27   27     Br   35  --   2.38699922E+02  3.43966727E+01  3.02235303E-01  7.62954991E+00
  28   28   28     Br   35  --   2.25897966E+02  3.41364269E+01  7.53020869E-01  7.54317065E+00
  29   29   29     Br   35  --   2.17869011E+02  4.73188043E+01 -4.70485609E+00  7.67783563E+00
  30   30   30     Br   35  --   2.19853764E+02  3.55169346E+01 -2.83711908E+00  7.68562245E+00
  31   31   31     Br   35  --   2.43956382E+02  3.45636414E+01  4.22109808E-01  7.52444818E+00
  32   32   32     Br   35  --   2.35793134E+02  3.43858505E+01  7.90218256E-01  7.59435903E+00
  33   33   33     Br   35  --   2.32195926E+02  3.42965306E+01 -6.22262894E-01  7.59783802E+00
  34   34   34     Br   35  --   2.34961542E+02  3.44547736E+01 -3.92405977E+00  7.66167843E+00
  35   35   35     Br   35  --   2.38602184E+02  3.42306572E+01  1.99984897E+00  7.64757504E+00
  36   36   36     Br   35  --   2.46685446E+02  4.06460748E+01  5.16892444E+00  7.62177291E+00
  37   37   37     Br   35  --   2.25268271E+02  3.48299385E+01 -1.77998986E+00  7.55043850E+00
  38   38   38     Br   35  --   2.43718072E+02  3.41473865E+01 -4.88619687E-01  7.69205797E+00
  39   39   39     Br   35  --   2.39763437E+02  3.43733336E+01 -1.40279275E+00  7.51411489E+00
  40   40   40     Br   35  --   2.30521045E+02  3.51735571E+01  3.31074789E+00  7.59793475E+00
  41   41   41     Br   35  --   2.39566884E+02  3.47270982E+01  3.54810899E-01  7.63202501E+00
  42   42   42     Br   35  --   2.43846444E+02  3.43787498E+01  7.04123081E-01  7.57855208E+00
  43   43   43     Br   35  --   2.17285386E+02  3.41023193E+01 -2.50761206E+00  7.68278573E+00
  44   44   44     Br   35  --   2.21622691E+02  3.48160406E+01  1.29446811E-01  7.68710063E+00
  45   45   45     Br   35  --   2.27164907E+02  3.42135799E+01 -2.06010383E-01  7.59402362E+00
  46   46   46     Br   35  --   2.31317918E+02  3.40886304E+01  8.43223761E-01  7.59591669E+00
  47   47   47     Br   35  --   2.32902139E+02  3.84742849E+01  4.79526166E+00  7.59709342E+00
  48   48   48     Br   35  --   2.35491137E+02  3.63730857E+01 -1.82658754E-01  7.65804897E+00
  49   49   49     La   57  --   1.42451954E+02  5.24041262E+01  1.38527812E+00  8.98171423E+00
  50   50   50     La   57  --   1.42448988E+02  5.38102728E+01  2.61400445E+00  8.98227958E+00
  51   51   51     La   57  --   1.43579735E+02  5.21701842E+01 -1.18543309E+00  8.97816518E+00
  52   52   52     La   57  --   1.42879027E+02  5.33203586E+01  1.09272216E+00  8.97769629E+00
  53   53   53     Ce   58  --   1.39109892E+02  5.30786627E+01  5.95089939E-01  9.95655759E+00
  54   54   54     Ce   58  --   1.38194453E+02  5.50514101E+01 -2.32544383E+00  9.96362540E+00
  55   55   55     Pb   82  --   1.68084030E+02  7.74551713E+01 -7.15382405E-01  1.47677544E+01
  56   56   56     Pb   82  --   1.68901424E+02  7.76432037E+01 -3.46166727E+00  1.47689324E+01
  57   57   57     Pb   82  --   1.67576458E+02  8.25496808E+01 -1.75483940E+00  1.47659942E+01
  58   58   58     Pb   82  --   1.68617275E+02  7.47015914E+01 -6.26026995E-01  1.47668449E+01
  59   59   59     Pb   82  --   1.69036724E+02  8.76623472E+01  4.39585707E+00  1.47637837E+01
  60   60   60     Pb   82  --   1.69415418E+02  9.06141733E+01 -2.61115483E+01  1.47756786E+01
------------------------------------------------------------------------------------------------
  Sum                            1.22550793E+04  2.50282463E+03 -1.14788179E-11  5.30000000E+02
```

critic2 took 18.4 s, reading the grids included, with 16 threads (Intel(R) Xeon(R) Processor).

Then they were found with those settings in the hybrid HSE06, with no U.

```
       N       E                     dE             d eps       ncg     rms          rms(c)
DAV:   1    -0.253131213862E+03   -0.25313E+03   -0.20099E+01  2340   0.424E+01    0.429E+00
DAV:   2    -0.253305868950E+03   -0.17466E+00   -0.34377E+00  2790   0.819E+00    0.381E+00
DAV:   3    -0.253172239315E+03    0.13363E+00   -0.35142E-01  2490   0.295E+00    0.282E+00
DAV:   4    -0.253132587436E+03    0.39652E-01   -0.16328E-01  2610   0.194E+00    0.217E+00
DAV:   5    -0.253132149693E+03    0.43774E-03   -0.11957E-01  2280   0.104E+00    0.157E+00
DAV:   6    -0.253143403629E+03   -0.11254E-01   -0.84236E-02  2160   0.653E-01    0.138E+00
DAV:   7    -0.253159063590E+03   -0.15660E-01   -0.80522E-02  1770   0.518E-01    0.119E+00
DAV:   8    -0.253176302986E+03   -0.17239E-01   -0.81369E-02  1740   0.435E-01    0.114E+00
DAV:   9    -0.253193894011E+03   -0.17591E-01   -0.84588E-02  1890   0.421E-01    0.111E+00
DAV:  10    -0.253209708383E+03   -0.15814E-01   -0.71507E-02  1800   0.376E-01    0.111E+00
DAV:  11    -0.253222334143E+03   -0.12626E-01   -0.59748E-02  1680   0.405E-01    0.109E+00
DAV:  12    -0.253231383961E+03   -0.90498E-02   -0.54637E-02  1890   0.362E-01    0.108E+00
DAV:  13    -0.253236624715E+03   -0.52408E-02   -0.43427E-02  1860   0.346E-01    0.106E+00
DAV:  14    -0.253238414848E+03   -0.17901E-02   -0.31795E-02  1590   0.267E-01    0.976E-01
DAV:  15    -0.253237476918E+03    0.93793E-03   -0.21167E-02  1800   0.272E-01    0.886E-01
DAV:  16    -0.253234866345E+03    0.26106E-02   -0.14987E-02  1680   0.238E-01    0.809E-01
DAV:  17    -0.253231372448E+03    0.34939E-02   -0.90799E-03  1620   0.210E-01    0.700E-01
DAV:  18    -0.253227770209E+03    0.36022E-02   -0.56562E-03  1620   0.178E-01    0.611E-01
DAV:  19    -0.253224577426E+03    0.31928E-02   -0.36395E-03  1590   0.158E-01    0.523E-01
DAV:  20    -0.253221983341E+03    0.25941E-02   -0.13297E-03  1260   0.129E-01    0.425E-01
DAV:  21    -0.253220139679E+03    0.18437E-02   -0.79287E-04  1230   0.130E-01    0.329E-01
DAV:  22    -0.253219047801E+03    0.10919E-02   -0.64001E-04  1170   0.127E-01    0.250E-01
DAV:  23    -0.253218605488E+03    0.44231E-03   -0.78689E-04  1020   0.134E-01
   1 F= -.25321861E+03 E0= -.25321861E+03  d E =-.117902E-30  mag=     2.0000
```

```
* Integrated atomic properties
# Integrable properties 1 to 4
# Id   cp   ncp   Name  Z   mult     Volume            Pop             Lap          electrons
  1    1    1      Zn   30  --   9.19839632E+01  2.83159241E+01  4.80310802E-01  1.09606119E+01
  2    2    2      Zn   30  --   8.90969984E+01  2.78119123E+01 -3.10451894E-01  1.09483435E+01
  3    3    3      Zn   30  --   9.21063716E+01  2.75209042E+01 -8.99087399E-01  1.09597262E+01
  4    4    4      Zn   30  --   8.90031292E+01  2.90425426E+01  1.17654355E+00  1.09491499E+01
  5    5    5      Zn   30  --   9.11651452E+01  2.81523892E+01 -2.04669418E+00  1.09625971E+01
  6    6    6      Zn   30  --   9.09136862E+01  2.87763561E+01 -8.92889360E-01  1.09470783E+01
  7    7    7      Br   35  --   2.40766010E+02  4.08142199E+01  1.02802113E+00  7.65635335E+00
  8    8    8      Br   35  --   2.44268679E+02  3.42644349E+01  4.93419605E+00  7.62496471E+00
  9    9    9      Br   35  --   2.40819252E+02  3.46659749E+01 -4.57568560E-02  7.58871107E+00
  10   10   10     Br   35  --   2.43338396E+02  3.41238794E+01 -1.11124983E-01  7.69882459E+00
  11   11   11     Br   35  --   2.38410761E+02  3.40862868E+01  1.43645752E+01  7.54663562E+00
  12   12   12     Br   35  --   2.32957000E+02  3.64950666E+01  3.32420597E-01  7.62351983E+00
  13   13   13     Br   35  --   2.42523581E+02  3.48907531E+01  6.61717981E+00  7.64296288E+00
  14   14   14     Br   35  --   2.26722061E+02  3.41118089E+01  8.76013097E-01  7.55205692E+00
  15   15   15     Br   35  --   2.16261905E+02  3.41035624E+01 -1.76410117E+00  7.68910437E+00
  16   16   16     Br   35  --   2.22288571E+02  4.36345411E+01 -1.05006995E+01  7.69822249E+00
  17   17   17     Br   35  --   2.43163851E+02  5.71243213E+01  3.27221611E-01  7.52729976E+00
  18   18   18     Br   35  --   2.32082792E+02  3.48328245E+01  4.09998375E+00  7.60631879E+00
  19   19   19     Br   35  --   2.41962093E+02  4.04771436E+01 -2.14297143E-02  7.52624060E+00
  20   20   20     Br   35  --   2.33915417E+02  3.51222931E+01  7.69117182E-01  7.67437329E+00
  21   21   21     Br   35  --   2.39093477E+02  3.41683852E+01  2.62057045E-01  7.65842133E+00
  22   22   22     Br   35  --   2.41760991E+02  3.68619892E+01  5.94733231E+00  7.63064613E+00
  23   23   23     Br   35  --   2.40649902E+02  3.41532436E+01  5.70102478E-01  7.58408557E+00
  24   24   24     Br   35  --   2.41546491E+02  3.67274391E+01 -3.57182778E+00  7.69806545E+00
  25   25   25     Br   35  --   2.38650069E+02  3.42515680E+01  3.26801865E+00  7.53670639E+00
  26   26   26     Br   35  --   2.31455145E+02  3.43042593E+01 -5.42584642E-01  7.61604450E+00
  27   27   27     Br   35  --   2.39397260E+02  3.44106462E+01 -1.22208290E+00  7.64361285E+00
  28   28   28     Br   35  --   2.26483165E+02  3.41444621E+01  6.60880894E-01  7.55131293E+00
  29   29   29     Br   35  --   2.18485916E+02  4.73322924E+01 -5.07163657E+00  7.69139665E+00
  30   30   30     Br   35  --   2.20318203E+02  3.55259657E+01 -2.66423227E+00  7.69449765E+00
  31   31   31     Br   35  --   2.44595001E+02  3.45743520E+01 -4.21849908E-01  7.53553337E+00
  32   32   32     Br   35  --   2.36298458E+02  3.43918095E+01  7.46576009E-01  7.60048967E+00
  33   33   33     Br   35  --   2.32731433E+02  3.43067531E+01 -6.37057788E-01  7.60829240E+00
  34   34   34     Br   35  --   2.35519757E+02  3.44668342E+01 -3.95396100E+00  7.67387807E+00
  35   35   35     Br   35  --   2.39199650E+02  3.42371768E+01  5.63537801E-01  7.65435379E+00
  36   36   36     Br   35  --   2.47236825E+02  4.06515029E+01  5.15783027E+00  7.62838982E+00
  37   37   37     Br   35  --   2.25774032E+02  3.48352138E+01 -1.78091168E+00  7.55600148E+00
  38   38   38     Br   35  --   2.44105228E+02  3.41530289E+01 -4.53616513E-01  7.69775026E+00
  39   39   39     Br   35  --   2.40469137E+02  3.43841845E+01 -1.00347779E+00  7.52498427E+00
  40   40   40     Br   35  --   2.31059994E+02  3.51836173E+01  3.65731222E+00  7.60812977E+00
  41   41   41     Br   35  --   2.40255953E+02  3.47410912E+01  9.52724467E-01  7.64598254E+00
  42   42   42     Br   35  --   2.44442914E+02  3.43887855E+01  6.06046591E-01  7.58897061E+00
  43   43   43     Br   35  --   2.17899767E+02  3.41120838E+01 -2.19758547E+00  7.69239322E+00
  44   44   44     Br   35  --   2.22170166E+02  3.48258705E+01 -7.67280254E-03  7.69713858E+00
  45   45   45     Br   35  --   2.27675981E+02  3.42236692E+01 -1.67058544E-01  7.60395052E+00
  46   46   46     Br   35  --   2.31832137E+02  3.40954667E+01  9.85598268E-01  7.60308351E+00
  47   47   47     Br   35  --   2.33425111E+02  3.84843519E+01  4.45357107E+00  7.60751533E+00
  48   48   48     Br   35  --   2.36005047E+02  3.63857665E+01 -1.83020109E-01  7.67087661E+00
  49   49   49     La   57  --   1.41579552E+02  5.23703814E+01  1.32383558E+00  8.94726530E+00
  50   50   50     La   57  --   1.41567913E+02  5.37764902E+01  2.80263400E+00  8.94774082E+00
  51   51   51     La   57  --   1.42674089E+02  5.21355954E+01 -1.12782970E+00  8.94309536E+00
  52   52   52     La   57  --   1.41999168E+02  5.32867136E+01  1.27493956E+00  8.94342420E+00
  53   53   53     Ce   58  --   1.38830895E+02  5.30855586E+01  6.08339944E-01  9.96200974E+00
  54   54   54     Ce   58  --   1.37832679E+02  5.50569192E+01 -3.18001001E+00  9.96666956E+00
  55   55   55     Pb   82  --   1.65883328E+02  7.74216414E+01  6.42921091E-01  1.47338030E+01
  56   56   56     Pb   82  --   1.66670156E+02  7.76089532E+01 -2.61117594E+00  1.47342998E+01
  57   57   57     Pb   82  --   1.65379964E+02  8.25161445E+01 -1.26171880E+00  1.47323131E+01
  58   58   58     Pb   82  --   1.66389857E+02  7.46686263E+01 -1.53513336E+00  1.47325065E+01
  59   59   59     Pb   82  --   1.66797935E+02  8.76279932E+01  1.74483197E+00  1.47295963E+01
  60   60   60     Pb   82  --   1.67186928E+02  9.05795893E+01 -2.10479943E+01  1.47416778E+01
------------------------------------------------------------------------------------------------
  Sum                            1.22550793E+04  2.50282355E+03 -2.60520494E-11  5.30000000E+02
```

The error bar is the root of the sum of the squares of the two changes in each element's mean. It covers the settings and the choice between these two functionals, and not the choice of how to divide space.

| Element | First run (e) | Lighter settings (e) | HSE06 (e) | ± |
| --- | --- | --- | --- | --- |
| La | +2.019 | +2.020 | +2.055 | 0.035 |
| Ce | +2.042 | +2.040 | +2.036 | 0.005 |
| Zn | +1.029 | +1.030 | +1.045 | 0.015 |
| Pb | +1.229 | +1.232 | +1.266 | 0.034 |
| Br | -0.612 | -0.613 | -0.623 | 0.010 |

Hirshfeld's rule divides space otherwise. It shares the density at each point among the atoms in proportion to their free, neutral densities, and usually gives smaller charges. Here it was applied to the smooth valence density of the first run.

```
* Integrated atomic properties
# Integrable properties 1 to 4
# Id   cp   ncp   Name  Z   mult     Volume            Pop             Lap          electrons
  1    1    1      Zn   30  --   1.46543514E+02  2.88893194E+01  6.13042936E-01  1.16748502E+01
  2    2    2      Zn   30  --   1.41210516E+02  2.92698225E+01  6.66029699E-01  1.16641966E+01
  3    3    3      Zn   30  --   1.46164758E+02  2.97819071E+01  6.18973178E-01  1.16719371E+01
  4    4    4      Zn   30  --   1.41017544E+02  3.00277298E+01  6.70194223E-01  1.16652648E+01
  5    5    5      Zn   30  --   1.43658411E+02  2.87041827E+01  6.39304116E-01  1.16738468E+01
  6    6    6      Zn   30  --   1.43314862E+02  2.86824804E+01  6.82946308E-01  1.16588724E+01
  7    7    7      Br   35  --   1.96277401E+02  3.38632488E+01 -9.91972524E-01  7.18277445E+00
  8    8    8      Br   35  --   2.06430358E+02  3.97426444E+01 -8.72097932E-01  7.19409620E+00
  9    9    9      Br   35  --   2.04295930E+02  3.39358496E+01 -6.96720902E-01  7.15598556E+00
  10   10   10     Br   35  --   1.94524908E+02  3.39914583E+01 -1.15489506E+00  7.16913560E+00
  11   11   11     Br   35  --   2.07073478E+02  3.46933377E+01 -5.21589190E-01  7.16948455E+00
  12   12   12     Br   35  --   1.94103021E+02  3.51792540E+01 -8.48675007E-01  7.14962150E+00
  13   13   13     Br   35  --   1.98938597E+02  4.69281250E+01 -1.01705233E+00  7.17746716E+00
  14   14   14     Br   35  --   1.95835925E+02  3.71039051E+01 -6.76302398E-01  7.08877903E+00
  15   15   15     Br   35  --   1.75052796E+02  3.49992426E+01 -1.21023200E+00  7.14005085E+00
  16   16   16     Br   35  --   1.79862385E+02  3.46469019E+01 -1.19509469E+00  7.15183936E+00
  17   17   17     Br   35  --   2.12542120E+02  3.42649464E+01 -4.58699054E-01  7.16375897E+00
  18   18   18     Br   35  --   1.92996650E+02  3.41280562E+01 -8.03711456E-01  7.14816378E+00
  19   19   19     Br   35  --   2.11663533E+02  3.46118073E+01 -4.66144475E-01  7.16170849E+00
  20   20   20     Br   35  --   1.87548123E+02  3.75278225E+01 -1.15324121E+00  7.14374739E+00
  21   21   21     Br   35  --   1.94867215E+02  3.37545881E+01 -9.98302131E-01  7.17721215E+00
  22   22   22     Br   35  --   2.04569613E+02  3.38140553E+01 -8.49453483E-01  7.20590037E+00
  23   23   23     Br   35  --   2.03874263E+02  3.40893601E+01 -6.79946783E-01  7.15073908E+00
  24   24   24     Br   35  --   1.93030462E+02  3.41924368E+01 -1.15644831E+00  7.16583493E+00
  25   25   25     Br   35  --   2.07835062E+02  3.44923955E+01 -5.02977831E-01  7.16051111E+00
  26   26   26     Br   35  --   1.93564745E+02  3.39718662E+01 -8.23707479E-01  7.14667130E+00
  27   27   27     Br   35  --   1.96283039E+02  3.38562957E+01 -9.55291139E-01  7.17756340E+00
  28   28   28     Br   35  --   1.95932470E+02  3.49781022E+01 -6.56623839E-01  7.09072927E+00
  29   29   29     Br   35  --   1.76847475E+02  3.38455737E+01 -1.20796841E+00  7.14008049E+00
  30   30   30     Br   35  --   1.78528741E+02  3.46095348E+01 -1.19338937E+00  7.15096383E+00
  31   31   31     Br   35  --   2.13304522E+02  3.40405009E+01 -4.64821424E-01  7.17328257E+00
  32   32   32     Br   35  --   1.98607069E+02  3.42973646E+01 -7.78520688E-01  7.15112696E+00
  33   33   33     Br   35  --   1.96904964E+02  3.38851329E+01 -7.57539269E-01  7.16143538E+00
  34   34   34     Br   35  --   1.89042543E+02  3.51743504E+01 -1.11523117E+00  7.15415213E+00
  35   35   35     Br   35  --   1.95523171E+02  3.37831076E+01 -9.80752125E-01  7.18129632E+00
  36   36   36     Br   35  --   2.08209711E+02  3.38708624E+01 -8.50454259E-01  7.20199840E+00
  37   37   37     Br   35  --   1.91806922E+02  3.43538615E+01 -6.77534870E-01  7.09104996E+00
  38   38   38     Br   35  --   1.95458026E+02  3.40336589E+01 -1.15095939E+00  7.17158991E+00
  39   39   39     Br   35  --   2.11088496E+02  4.18753875E+01 -5.02913852E-01  7.15512699E+00
  40   40   40     Br   35  --   1.93370705E+02  3.54560390E+01 -8.24003964E-01  7.13722274E+00
  41   41   41     Br   35  --   1.96680588E+02  3.45969075E+01 -9.71451444E-01  7.17649449E+00
  42   42   42     Br   35  --   2.10240753E+02  3.54958810E+01 -6.85823712E-01  7.16056687E+00
  43   43   43     Br   35  --   1.76741775E+02  3.58988334E+01 -1.20433940E+00  7.14644006E+00
  44   44   44     Br   35  --   1.79715980E+02  3.72830876E+01 -1.20256751E+00  7.15469803E+00
  45   45   45     Br   35  --   1.91127378E+02  3.54204439E+01 -7.73249756E-01  7.15833824E+00
  46   46   46     Br   35  --   1.92772931E+02  3.64116143E+01 -8.13457275E-01  7.14635762E+00
  47   47   47     Br   35  --   1.97514593E+02  3.95331100E+01 -7.79484125E-01  7.16065223E+00
  48   48   48     Br   35  --   1.89391798E+02  3.47787517E+01 -1.13904257E+00  7.14123077E+00
  49   49   49     La   57  --   2.82454310E+02  5.49500402E+01  3.96818188E+00  1.06867363E+01
  50   50   50     La   57  --   2.81484307E+02  5.49819373E+01  3.92028901E+00  1.06871268E+01
  51   51   51     La   57  --   2.89500476E+02  5.92023102E+01  3.89190527E+00  1.06770176E+01
  52   52   52     La   57  --   2.85172674E+02  5.76234716E+01  3.91631311E+00  1.06800823E+01
  53   53   53     Ce   58  --   2.83001895E+02  5.77735908E+01  3.78935950E+00  1.16434440E+01
  54   54   54     Ce   58  --   2.77383348E+02  5.64818540E+01  3.79773941E+00  1.16567957E+01
  55   55   55     Pb   82  --   2.42683367E+02  8.01818987E+01  1.60018908E+00  1.55619674E+01
  56   56   56     Pb   82  --   2.44579160E+02  7.89422327E+01  1.58979470E+00  1.55633477E+01
  57   57   57     Pb   82  --   2.42541289E+02  7.89025649E+01  1.61642825E+00  1.55620010E+01
  58   58   58     Pb   82  --   2.44611896E+02  8.81647480E+01  1.59597853E+00  1.55623455E+01
  59   59   59     Pb   82  --   2.44388588E+02  7.71134027E+01  1.59100429E+00  1.55547969E+01
  60   60   60     Pb   82  --   2.45388187E+02  7.74399287E+01  1.59501030E+00  1.55694923E+01
------------------------------------------------------------------------------------------------
  Sum                            1.22550793E+04  2.48452312E+03 -5.19316634E-09  5.30000000E+02
```

critic2 took 69.9 s, reading the grids included, with 16 threads (Intel(R) Xeon(R) Processor).

| Element | Valence | Mean N | Hirshfeld charge (e) | Bader charge (e) |
| --- | --- | --- | --- | --- |
| La | 11 | 10.683 | +0.317 | +2.019 |
| Ce | 12 | 11.650 | +0.350 | +2.042 |
| Zn | 12 | 11.668 | +0.332 | +1.029 |
| Pb | 16 | 15.562 | +0.438 | +1.229 |
| Br | 7 | 7.157 | -0.157 | -0.612 |

The nominal charges are oxidation states that were assumed with the composition, and not calculated, so they need not be this structure's. Against them the mean Bader charges are La +2.02 for +3 (67%), Ce +2.04 for +3 (68%), Zn +1.03 for +2 (51%), Pb +1.23 for +2 (61%) and Br -0.61 for -1 (61%).

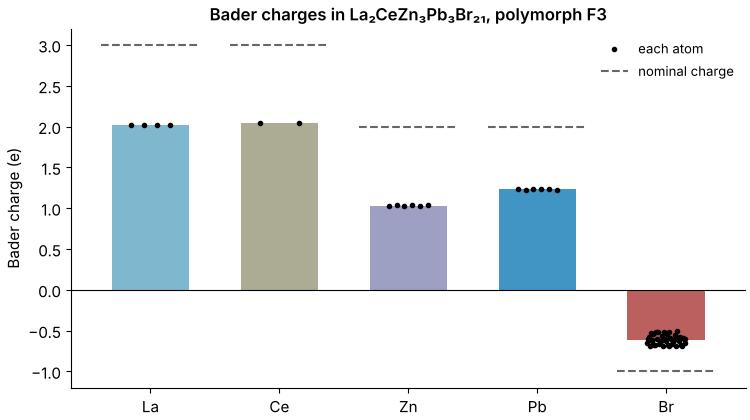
The Bader charge of each atom (dots) and each element's mean (bars), with the assumed nominal charges (dashed).

Neighbours are pairs with no third atom in the sphere that they span, and within 1.2 times either atom's nearest distance, with each distance scaled by the two covalent radii. A contact with under a fifth of the density of the densest one between the same elements is left out, as is one whose line dips twice. Along each pair's straight line the density of all electrons was interpolated, and its least value found. That lies close to the bond critical point of an unbent bond. It is low where closed shells touch, and higher where electrons are shared. Its place divides the distance into two radii.

| Pair | Distance (Å) | In the cell | Least density (e/Å³) | First radius (Å) | Second radius (Å) |
| --- | --- | --- | --- | --- | --- |
| Zn3–Br17 | 2.357 | 1 | 0.491 | 1.04 | 1.32 |
| Zn5–Br33 | 2.363 | 1 | 0.489 | 1.04 | 1.32 |
| Zn4–Br11 | 2.366 | 1 | 0.483 | 1.04 | 1.32 |
| Zn6–Br25 | 2.370 | 1 | 0.478 | 1.04 | 1.33 |
| Zn2–Br13 | 2.375 | 1 | 0.473 | 1.04 | 1.33 |
| Zn1–Br3 | 2.378 | 1 | 0.470 | 1.05 | 1.33 |
| Zn3–Br19 | 2.387 | 1 | 0.464 | 1.05 | 1.34 |
| Zn1–Br36 | 2.403 | 1 | 0.452 | 1.06 | 1.35 |
| Zn6–Br39 | 2.411 | 1 | 0.440 | 1.06 | 1.35 |
| Zn1–Br5 | 2.412 | 1 | 0.440 | 1.06 | 1.35 |
| Zn5–Br31 | 2.421 | 1 | 0.430 | 1.07 | 1.36 |
| Zn4–Br41 | 2.427 | 1 | 0.426 | 1.07 | 1.36 |
| Zn2–Br27 | 2.429 | 1 | 0.424 | 1.07 | 1.36 |
| Zn2–Br40 | 2.442 | 1 | 0.414 | 1.07 | 1.37 |
| Zn6–Br26 | 2.444 | 1 | 0.414 | 1.08 | 1.37 |
| Zn4–Br12 | 2.446 | 1 | 0.412 | 1.08 | 1.37 |
| Zn5–Br34 | 2.447 | 1 | 0.406 | 1.08 | 1.37 |
| Zn3–Br20 | 2.469 | 1 | 0.388 | 1.09 | 1.38 |
| Zn5–Br22 | 2.470 | 1 | 0.395 | 1.09 | 1.38 |
| Zn1–Br6 | 2.503 | 1 | 0.360 | 1.10 | 1.40 |
| Zn3–Br8 | 2.503 | 1 | 0.368 | 1.10 | 1.40 |
| Zn2–Br8 | 2.512 | 1 | 0.361 | 1.11 | 1.41 |
| Zn4–Br22 | 2.538 | 1 | 0.342 | 1.12 | 1.42 |
| Zn6–Br31 | 2.568 | 1 | 0.319 | 1.13 | 1.44 |
| Ce1–Br1 | 2.918 | 1 | 0.275 | 1.43 | 1.49 |
| Ce1–Br30 | 2.923 | 1 | 0.280 | 1.43 | 1.49 |
| Ce2–Br29 | 2.926 | 1 | 0.268 | 1.43 | 1.49 |
| Ce2–Br16 | 2.930 | 1 | 0.277 | 1.44 | 1.49 |
| Ce2–Br32 | 2.968 | 1 | 0.251 | 1.45 | 1.51 |
| Ce1–Br4 | 3.004 | 1 | 0.231 | 1.47 | 1.53 |
| Ce2–Br24 | 3.009 | 1 | 0.227 | 1.47 | 1.53 |
| Ce1–Br3 | 3.017 | 1 | 0.229 | 1.48 | 1.54 |
| Ce2–Br37 | 3.036 | 1 | 0.218 | 1.46 | 1.58 |
| Ce2–Br26 | 3.039 | 1 | 0.220 | 1.46 | 1.58 |
| Ce1–Br38 | 3.073 | 1 | 0.202 | 1.51 | 1.57 |
| Ce1–Br40 | 3.076 | 1 | 0.200 | 1.48 | 1.60 |
| Ce1–Br9 | 3.079 | 1 | 0.198 | 1.48 | 1.60 |
| Ce2–Br31 | 3.247 | 1 | 0.137 | 1.56 | 1.69 |
| Ce2–Br14 | 3.433 | 1 | 0.094 | 1.65 | 1.79 |
| La1–Br7 | 2.938 | 1 | 0.272 | 1.44 | 1.50 |
| La2–Br28 | 2.940 | 1 | 0.272 | 1.44 | 1.50 |
| La4–Br35 | 2.947 | 1 | 0.268 | 1.44 | 1.50 |
| La2–Br21 | 2.948 | 1 | 0.267 | 1.44 | 1.50 |
| La3–Br2 | 2.956 | 1 | 0.273 | 1.45 | 1.51 |
| La3–Br15 | 2.956 | 1 | 0.264 | 1.45 | 1.51 |
| La1–Br14 | 2.968 | 1 | 0.256 | 1.45 | 1.51 |
| La4–Br42 | 2.969 | 1 | 0.256 | 1.45 | 1.51 |
| La3–Br18 | 2.996 | 1 | 0.246 | 1.47 | 1.53 |
| La2–Br23 | 3.008 | 1 | 0.236 | 1.47 | 1.53 |
| La1–Br9 | 3.013 | 1 | 0.234 | 1.48 | 1.54 |
| La1–Br38 | 3.055 | 1 | 0.220 | 1.50 | 1.56 |
| La1–Br20 | 3.062 | 1 | 0.219 | 1.50 | 1.56 |
| La2–Br10 | 3.064 | 1 | 0.216 | 1.50 | 1.56 |
| La4–Br6 | 3.066 | 1 | 0.217 | 1.50 | 1.56 |
| La4–Br37 | 3.066 | 1 | 0.210 | 1.50 | 1.56 |
| La1–Br27 | 3.067 | 1 | 0.219 | 1.50 | 1.56 |
| La2–Br41 | 3.070 | 1 | 0.218 | 1.50 | 1.57 |
| La3–Br10 | 3.071 | 1 | 0.208 | 1.50 | 1.57 |
| La4–Br36 | 3.077 | 1 | 0.218 | 1.51 | 1.57 |
| La3–Br17 | 3.078 | 1 | 0.207 | 1.51 | 1.57 |
| La2–Br34 | 3.088 | 1 | 0.207 | 1.51 | 1.57 |
| La3–Br23 | 3.096 | 1 | 0.201 | 1.52 | 1.58 |
| La3–Br12 | 3.104 | 1 | 0.195 | 1.52 | 1.58 |
| La4–Br39 | 3.107 | 1 | 0.195 | 1.52 | 1.58 |
| La4–Br24 | 3.112 | 1 | 0.196 | 1.52 | 1.59 |
| La2–Br4 | 3.219 | 1 | 0.158 | 1.58 | 1.64 |
| La1–Br32 | 3.244 | 1 | 0.150 | 1.56 | 1.69 |
| La1–Br8 | 3.284 | 1 | 0.139 | 1.58 | 1.71 |
| La4–Br18 | 3.287 | 1 | 0.137 | 1.58 | 1.71 |
| La2–Br22 | 3.307 | 1 | 0.132 | 1.59 | 1.72 |
| La3–Br42 | 3.462 | 1 | 0.093 | 1.66 | 1.80 |
| Pb5–Br21 | 2.867 | 1 | 0.277 | 1.38 | 1.49 |
| Pb6–Br5 | 2.870 | 1 | 0.282 | 1.38 | 1.49 |
| Pb1–Br13 | 2.872 | 1 | 0.281 | 1.38 | 1.49 |
| Pb3–Br7 | 2.875 | 1 | 0.273 | 1.38 | 1.50 |
| Pb6–Br2 | 2.887 | 1 | 0.274 | 1.39 | 1.50 |
| Pb2–Br19 | 2.894 | 1 | 0.269 | 1.39 | 1.50 |
| Pb1–Br35 | 2.899 | 1 | 0.261 | 1.39 | 1.51 |
| Pb3–Br11 | 2.899 | 1 | 0.267 | 1.39 | 1.51 |
| Pb4–Br33 | 2.912 | 1 | 0.259 | 1.40 | 1.51 |
| Pb5–Br25 | 2.912 | 1 | 0.259 | 1.40 | 1.51 |
| Pb2–Br16 | 2.915 | 1 | 0.260 | 1.40 | 1.52 |
| Pb4–Br30 | 2.922 | 1 | 0.258 | 1.40 | 1.52 |
| Pb4–Br29 | 2.929 | 1 | 0.245 | 1.41 | 1.52 |
| Pb1–Br14 | 2.963 | 1 | 0.230 | 1.42 | 1.54 |
| Pb5–Br42 | 2.966 | 1 | 0.229 | 1.42 | 1.54 |
| Pb2–Br15 | 2.967 | 1 | 0.229 | 1.42 | 1.54 |
| Pb3–Br28 | 2.973 | 1 | 0.226 | 1.43 | 1.55 |
| Pb6–Br1 | 2.980 | 1 | 0.223 | 1.43 | 1.55 |
| Pb3–Br6 | 3.131 | 1 | 0.167 | 1.53 | 1.60 |
| Pb1–Br34 | 3.155 | 1 | 0.159 | 1.55 | 1.61 |
| Pb5–Br20 | 3.174 | 1 | 0.154 | 1.56 | 1.62 |
| Pb4–Br18 | 3.183 | 1 | 0.153 | 1.56 | 1.62 |
| Pb2–Br4 | 3.213 | 1 | 0.145 | 1.57 | 1.64 |
| Pb4–Br9 | 3.234 | 1 | 0.134 | 1.58 | 1.65 |
| Pb6–Br32 | 3.248 | 1 | 0.135 | 1.59 | 1.66 |
| Pb6–Br23 | 3.280 | 1 | 0.123 | 1.61 | 1.67 |
| Pb6–Br40 | 3.294 | 1 | 0.121 | 1.61 | 1.68 |
| Pb2–Br12 | 3.300 | 1 | 0.120 | 1.62 | 1.68 |
| Pb2–Br37 | 3.324 | 1 | 0.113 | 1.63 | 1.70 |
| Pb3–Br24 | 3.338 | 1 | 0.112 | 1.64 | 1.70 |
| Pb3–Br9 | 3.339 | 1 | 0.116 | 1.64 | 1.70 |
| Pb1–Br37 | 3.342 | 1 | 0.116 | 1.64 | 1.70 |
| Pb5–Br23 | 3.350 | 1 | 0.114 | 1.64 | 1.71 |
| Pb5–Br38 | 3.366 | 1 | 0.107 | 1.65 | 1.72 |
| Pb5–Br15 | 3.398 | 1 | 0.102 | 1.67 | 1.73 |
| Pb2–Br10 | 3.406 | 1 | 0.103 | 1.67 | 1.74 |
| Pb4–Br24 | 3.407 | 1 | 0.103 | 1.67 | 1.74 |
| Pb1–Br10 | 3.412 | 1 | 0.098 | 1.67 | 1.74 |
| Pb1–Br39 | 3.439 | 1 | 0.091 | 1.69 | 1.75 |

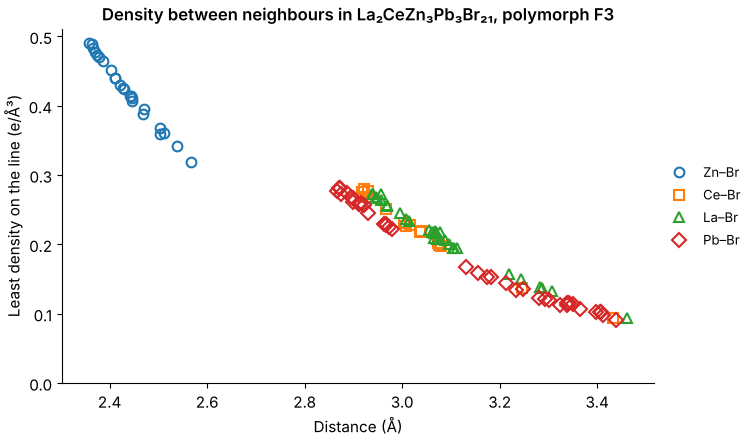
The least electron density on the straight line between each pair of neighbours, against their distance.

This is the density in e/Å³ along the densest contact of each pair of elements, against the share of the way from the first atom to the second.

| Share | Zn–Br, 2.36 Å | Ce–Br, 2.92 Å | La–Br, 2.96 Å | Pb–Br, 2.87 Å |
| --- | --- | --- | --- | --- |
| 0.15 | 28.1 | 17.7 | 17.5 | 21.2 |
| 0.20 | 10.1 | 4.7 | 4.65 | 8.78 |
| 0.25 | 3.58 | 2.32 | 2.26 | 3.47 |
| 0.30 | 1.46 | 1.35 | 1.32 | 1.46 |
| 0.35 | 0.754 | 0.755 | 0.751 | 0.702 |
| 0.40 | 0.531 | 0.439 | 0.44 | 0.406 |
| 0.45 | 0.492 | 0.304 | 0.302 | 0.298 |
| 0.50 | 0.544 | 0.282 | 0.274 | 0.286 |
| 0.55 | 0.67 | 0.337 | 0.323 | 0.342 |
| 0.60 | 0.864 | 0.46 | 0.441 | 0.464 |
| 0.65 | 1.14 | 0.671 | 0.646 | 0.676 |
| 0.70 | 1.55 | 0.989 | 0.959 | 0.999 |
| 0.75 | 2.55 | 1.47 | 1.43 | 1.5 |
| 0.80 | 6.83 | 2.67 | 2.56 | 2.83 |
| 0.85 | 27.1 | 9.86 | 9.31 | 10.8 |

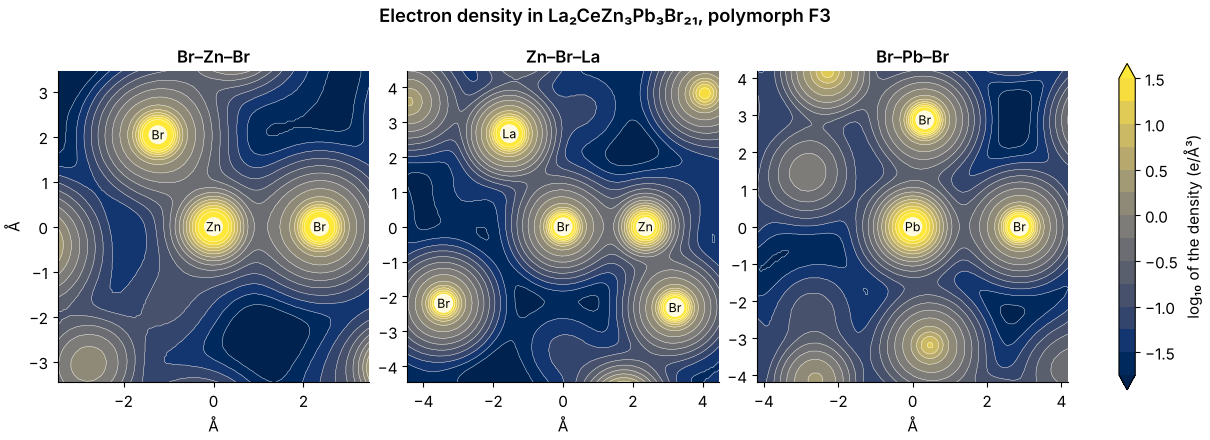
The density of all electrons in planes through Br–Zn–Br, Zn–Br–La and Br–Pb–Br, with contours a quarter of a decade apart. Atoms within 0.35 Å of a plane are labelled.

The electron localisation function, ELF, is near 1 where electrons pair, 0.5 in a uniform gas, and near 0 between closed shells. It was found from the smooth valence orbitals, as the mean of the two spins', on a grid of 64×80×96 points, so it is only qualitative near a nucleus, and means nothing inside the cores. These are its values along the same lines.

| Share | Zn–Br | Ce–Br | La–Br | Pb–Br |
| --- | --- | --- | --- | --- |
| 0.25 | 0.09 | 0.88 | 0.89 | 0.21 |
| 0.30 | 0.16 | 0.83 | 0.86 | 0.35 |
| 0.35 | 0.19 | 0.66 | 0.73 | 0.38 |
| 0.40 | 0.21 | 0.38 | 0.44 | 0.27 |
| 0.45 | 0.33 | 0.19 | 0.23 | 0.21 |
| 0.50 | 0.59 | 0.27 | 0.27 | 0.32 |
| 0.55 | 0.77 | 0.52 | 0.51 | 0.55 |
| 0.60 | 0.83 | 0.76 | 0.75 | 0.75 |
| 0.65 | 0.85 | 0.85 | 0.84 | 0.84 |
| 0.70 | 0.83 | 0.87 | 0.87 | 0.87 |
| 0.75 | 0.79 | 0.86 | 0.87 | 0.86 |

| Pair | Mean ELF where the density is least |
| --- | --- |
| Zn–Br | 0.27 |
| Ce–Br | 0.17 |
| La–Br | 0.18 |
| Pb–Br | 0.17 |

Its maxima above 0.6 that lie over 0.45 Å from every nucleus mark bonding pairs, lone pairs, or the closed outer shell of an anion or a cation. One this close to a heavy atom can lie inside its core. In a void with almost no density the function is unreliable. Those over 0.5 Å beyond the nearest atom's covalent radius aren't listed. This is the highest beside each site.

| Nearest site | ELF | Fractional position | Distance (Å) | Next nearest | Its distance (Å) |
| --- | --- | --- | --- | --- | --- |
| Br31 | 0.92 | 0.281 0.050 0.531 | 0.85 | Zn5 | 2.84 |
| Br22 | 0.92 | 0.359 0.238 0.198 | 0.82 | Zn5 | 2.93 |
| Br8 | 0.92 | 0.031 0.575 0.865 | 0.78 | Zn2 | 2.92 |
| Br33 | 0.91 | 0.719 0.150 0.385 | 0.89 | Zn5 | 2.67 |
| Br19 | 0.91 | 0.391 0.488 0.052 | 0.88 | Zn3 | 2.79 |
| Br17 | 0.91 | 0.953 0.388 0.198 | 0.81 | Zn3 | 2.71 |
| Br13 | 0.91 | 0.312 0.838 0.615 | 0.78 | Zn2 | 2.73 |
| Br5 | 0.91 | 0.047 0.812 0.719 | 0.89 | Zn1 | 2.75 |
| Br3 | 0.91 | 0.625 0.725 0.865 | 0.83 | Zn1 | 2.72 |
| Br11 | 0.91 | 0.641 0.512 0.948 | 0.88 | Zn4 | 2.77 |
| Br25 | 0.91 | 0.969 0.162 0.292 | 0.84 | Zn6 | 2.72 |
| Br36 | 0.91 | 0.688 0.888 0.531 | 0.82 | Zn1 | 2.85 |
| Br34 | 0.91 | 0.609 0.925 0.385 | 0.88 | Zn5 | 2.82 |
| La2 | 0.91 | 0.531 0.038 0.167 | 0.77 | Br22 | 2.54 |
| Br20 | 0.91 | 0.266 0.262 0.052 | 0.80 | Zn3 | 2.76 |
| Br40 | 0.91 | 0.234 0.788 0.917 | 0.86 | Zn2 | 2.87 |
| Br12 | 0.91 | 0.578 0.450 0.250 | 0.86 | Zn4 | 2.83 |
| Br26 | 0.91 | 0.906 0.100 0.573 | 0.82 | Zn6 | 2.72 |
| La1 | 0.91 | 0.188 0.362 0.844 | 0.77 | Br8 | 2.52 |
| Br6 | 0.91 | 0.938 0.588 0.719 | 0.85 | Zn1 | 2.93 |
| La3 | 0.91 | 0.844 0.700 0.198 | 0.76 | Br15 | 2.69 |
| Br27 | 0.91 | 0.500 0.512 0.771 | 0.85 | Zn2 | 2.84 |
| Br41 | 0.91 | 0.844 0.175 0.115 | 0.84 | Zn4 | 2.89 |
| Br30 | 0.91 | 0.547 0.000 0.615 | 0.81 | Br36 | 3.08 |
| Br39 | 0.91 | 0.109 0.812 0.542 | 0.84 | Zn6 | 2.70 |
| Br2 | 0.91 | 0.875 0.662 0.948 | 0.83 | Br8 | 3.02 |
| La4 | 0.91 | 0.859 0.625 0.469 | 0.77 | Br18 | 2.53 |
| Br16 | 0.91 | 0.219 0.338 0.281 | 0.82 | Br22 | 3.03 |
| Br29 | 0.90 | 0.453 0.438 0.396 | 0.86 | Br12 | 3.10 |
| Br42 | 0.90 | 0.812 0.875 0.302 | 0.84 | Pb5 | 3.08 |
| Br14 | 0.90 | 0.141 0.538 0.646 | 0.82 | Br6 | 3.07 |
| Ce2 | 0.90 | 0.172 0.275 0.521 | 0.75 | Br31 | 2.56 |
| Br21 | 0.90 | 0.266 0.912 0.281 | 0.79 | Br39 | 3.07 |
| Br7 | 0.90 | 0.922 0.238 0.948 | 0.79 | Br41 | 3.06 |
| Br35 | 0.90 | 0.578 0.575 0.615 | 0.84 | Br27 | 3.01 |
| Br15 | 0.90 | 0.125 0.775 0.062 | 0.87 | Br40 | 3.09 |
| Br28 | 0.90 | 0.469 0.200 0.979 | 0.85 | Br20 | 3.01 |
| Br4 | 0.90 | 0.562 0.800 0.031 | 0.80 | Ce1 | 3.32 |
| Br32 | 0.90 | 0.234 0.138 0.698 | 0.82 | Br30 | 3.27 |
| Ce1 | 0.90 | 0.484 0.050 0.844 | 0.75 | Br9 | 2.50 |
| Br1 | 0.90 | 0.797 0.100 0.729 | 0.89 | Br26 | 3.11 |
| Br18 | 0.90 | 0.906 0.475 0.365 | 0.84 | Br16 | 3.22 |
| Br38 | 0.90 | 0.172 0.012 0.927 | 0.84 | Pb6 | 2.64 |
| Br9 | 0.90 | 0.547 0.300 0.750 | 0.84 | Pb3 | 2.54 |
| Br24 | 0.90 | 0.828 0.350 0.594 | 0.85 | Pb4 | 2.57 |
| Br23 | 0.90 | 0.844 0.950 0.010 | 0.84 | Pb6 | 2.51 |
| Br37 | 0.90 | 0.156 0.625 0.344 | 0.88 | Pb2 | 2.61 |
| Br10 | 0.90 | 0.547 0.700 0.333 | 0.87 | Pb1 | 2.63 |

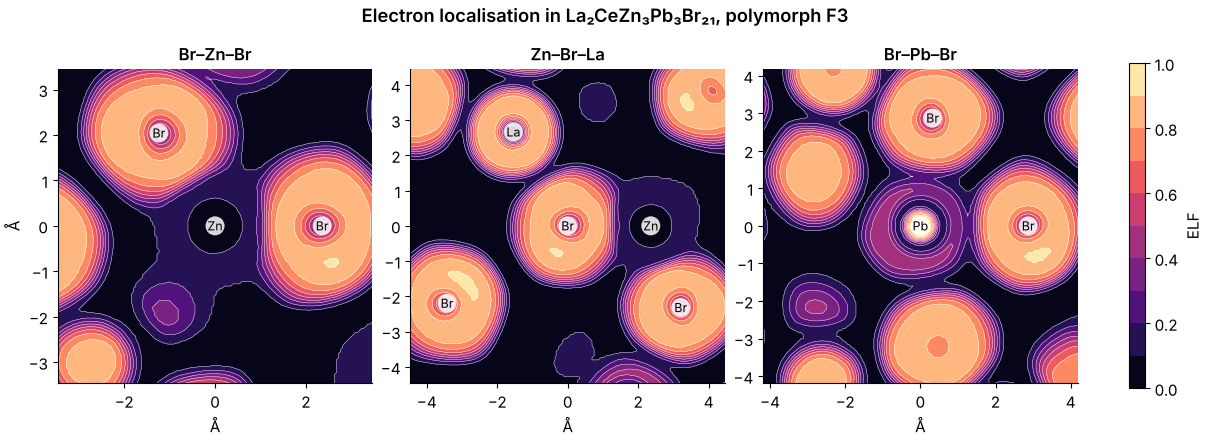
The electron localisation function of the valence electrons in planes through Br–Zn–Br, Zn–Br–La and Br–Pb–Br. Atoms within 0.35 Å of a plane are labelled, and values inside their cores mean nothing. Any specks or ragged edges where the density is low are numerical noise.

VASP averages an electron's electrostatic energy in the smooth density over a small sphere round each nucleus. Between atoms of one element, a lower energy tends to bind the core electrons more tightly. It isn't a core level, which also feels exchange and correlation, and the true shape of the atom's own shells inside its sphere. So calculated core levels can split by more or less. These are VASP's values in eV, with the atoms in order of atomic number.

```
 average (electrostatic) potential at core
       1 -71.5227       2 -71.7951       3 -71.7361       4 -71.7977       5 -71.9162
       6 -71.8113       7 -67.8139       8 -67.4309       9 -67.7507      10 -67.7075
      11 -67.7942      12 -68.0010      13 -67.8768      14 -68.4270      15 -68.2091
      16 -68.0922      17 -67.7830      18 -68.0529      19 -67.8264      20 -68.0768
      21 -67.8647      22 -67.4697      23 -67.8279      24 -67.7024      25 -67.8948
      26 -68.0992      27 -67.9329      28 -68.4953      29 -68.1660      30 -68.1115
      31 -67.7589      32 -68.0024      33 -67.9361      34 -67.9610      35 -67.9049
      36 -67.4441      37 -68.5243      38 -67.7423      39 -67.9034      40 -68.1780
      41 -67.8458      42 -67.6816      43 -68.1391      44 -68.0873      45 -68.0016
      46 -68.0792      47 -67.9641      48 -67.9848      49-136.6747      50-136.6790
      51-136.5329      52-136.6280      53 -91.0543      54 -91.0694      55 -59.6467
      56 -59.5125      57 -59.6104      58 -59.5190      59 -59.6663      60 -59.4421
```

| Site | Energy at the core (eV) | Below the element's mean (eV) | Madelung potential of the Bader charges (V) | Of the nominal charges (V) |
| --- | --- | --- | --- | --- |
| La1 | -136.675 | +0.05 | -12.59 | -18.83 |
| La2 | -136.679 | +0.05 | -12.52 | -18.74 |
| La3 | -136.533 | -0.10 | -13.09 | -19.76 |
| La4 | -136.628 | 0.00 | -12.87 | -19.29 |
| Ce1 | -91.054 | -0.01 | -13.36 | -19.92 |
| Ce2 | -91.069 | +0.01 | -13.02 | -19.39 |
| Zn1 | -71.523 | -0.24 | -9.65 | -17.71 |
| Zn2 | -71.795 | +0.03 | -9.35 | -17.21 |
| Zn3 | -71.736 | -0.03 | -9.26 | -17.15 |
| Zn4 | -71.798 | +0.03 | -9.35 | -17.26 |
| Zn5 | -71.916 | +0.15 | -8.89 | -16.64 |
| Zn6 | -71.811 | +0.05 | -9.55 | -17.53 |
| Pb1 | -59.647 | +0.08 | -9.02 | -14.63 |
| Pb2 | -59.513 | -0.05 | -9.10 | -14.67 |
| Pb3 | -59.610 | +0.04 | -9.20 | -14.90 |
| Pb4 | -59.519 | -0.05 | -9.21 | -14.91 |
| Pb5 | -59.666 | +0.10 | -9.18 | -14.88 |
| Pb6 | -59.442 | -0.12 | -9.16 | -14.81 |
| Br1 | -67.814 | -0.13 | +5.75 | +8.93 |
| Br2 | -67.431 | -0.51 | +4.28 | +6.81 |
| Br3 | -67.751 | -0.19 | +4.22 | +7.53 |
| Br4 | -67.707 | -0.23 | +6.22 | +8.96 |
| Br5 | -67.794 | -0.15 | +3.48 | +7.14 |
| Br6 | -68.001 | +0.06 | +4.99 | +8.38 |
| Br7 | -67.877 | -0.06 | +5.46 | +8.63 |
| Br8 | -68.427 | +0.49 | +4.86 | +9.33 |
| Br9 | -68.209 | +0.27 | +7.08 | +10.55 |
| Br10 | -68.092 | +0.15 | +6.76 | +10.00 |
| Br11 | -67.783 | -0.16 | +2.96 | +6.19 |
| Br12 | -68.053 | +0.11 | +4.90 | +8.38 |
| Br13 | -67.826 | -0.12 | +3.18 | +6.60 |
| Br14 | -68.077 | +0.14 | +6.55 | +9.89 |
| Br15 | -67.865 | -0.08 | +5.75 | +8.99 |
| Br16 | -67.470 | -0.47 | +4.76 | +7.48 |
| Br17 | -67.828 | -0.11 | +4.21 | +7.61 |
| Br18 | -67.702 | -0.24 | +6.11 | +8.83 |
| Br19 | -67.895 | -0.05 | +3.52 | +7.27 |
| Br20 | -68.099 | +0.16 | +5.18 | +8.76 |
| Br21 | -67.933 | -0.01 | +5.66 | +8.96 |
| Br22 | -68.495 | +0.55 | +5.13 | +9.82 |
| Br23 | -68.166 | +0.22 | +6.99 | +10.43 |
| Br24 | -68.112 | +0.17 | +6.81 | +10.07 |
| Br25 | -67.759 | -0.18 | +3.05 | +6.27 |
| Br26 | -68.002 | +0.06 | +4.81 | +8.24 |
| Br27 | -67.936 | -0.01 | +5.11 | +8.79 |
| Br28 | -67.961 | +0.02 | +6.36 | +9.59 |
| Br29 | -67.905 | -0.04 | +5.87 | +9.12 |
| Br30 | -67.444 | -0.50 | +4.41 | +6.83 |
| Br31 | -68.524 | +0.58 | +4.93 | +9.36 |
| Br32 | -67.742 | -0.20 | +6.35 | +9.21 |
| Br33 | -67.903 | -0.04 | +3.26 | +6.85 |
| Br34 | -68.178 | +0.24 | +5.21 | +8.87 |
| Br35 | -67.846 | -0.10 | +5.53 | +8.69 |
| Br36 | -67.682 | -0.26 | +4.26 | +7.69 |
| Br37 | -68.139 | +0.20 | +7.04 | +10.45 |
| Br38 | -68.087 | +0.15 | +6.75 | +9.96 |
| Br39 | -68.002 | +0.06 | +5.14 | +8.88 |
| Br40 | -68.079 | +0.14 | +4.97 | +8.49 |
| Br41 | -67.964 | +0.02 | +5.04 | +8.63 |
| Br42 | -67.985 | +0.04 | +6.16 | +9.19 |

The Madelung potentials are Ewald sums over point charges at the other nuclei. A higher one binds electrons more tightly, but it leaves out the atom's own charge and the shapes of its neighbours, so it need not follow small shifts. Their energy, E = ½ Σ qV, is -3.49 eV per atom with the Bader charges and -9.11 with the nominal ones.

## Thermal expansion and heat capacity of polymorph F3

The phonons here are calculated in the learned interatomic potential that was used for the structure search.

A harmonic crystal doesn't expand. A real one does because its frequencies change with strain, so that straining it can lower the phonons' free energy at the cost of some elastic energy. Two routes are taken. The first expands to first order about the static structure, which gives every direction. The second finds the least of the free energy over several volumes, which also gives the bulk modulus against temperature, but it keeps the static shape of the cell at each volume. Neither includes the change of frequency that the phonons' own amplitudes bring.

Polymorph F3's values are those of ordering F3-1 (P1, 60 atoms) alone. It stands for 99% of the weight at 300 K, which is its own and that of any other orderings that weren't calculated and are assigned to it. It is periodic, so disorder among the sites isn't included.

### Polymorph F3

The ordering (P1, 60 atoms) was taken from DFT and relaxed again in the learned potential, since phonons need a structure at rest in the forces that are used. Its volume went from 30.267 to 29.844 Å³ per atom, a change of −1.4%, and the furthest that an atom moved within the cell was 0.096 Å. The conventional cell is then a = 10.438, b = 12.133 and c = 15.640 Å, with α = 68.1°, β = 78.0° and γ = 90.0°.

The force constants come from moving each of the 60 atoms of the primitive cell by ±0.02 Å along three axes, in a supercell of 300 atoms whose shortest repeat is 20.7 Å. On a mesh of 8×6×6 wave vectors, which avoids Γ, the frequencies reach 7.57 THz and average 3.12 THz. The lowest is 0.09 THz, so none is imaginary.

The mesh's modes are spread as follows, per atom of the crystal. Each mode is divided among the elements by their shares of its kinetic energy.

| Frequency (THz) | All | Zn | Br | La | Ce | Pb |
| --- | --- | --- | --- | --- | --- | --- |
| 0.00 to 0.25 | 0.0021 | 0.0001 | 0.0012 | 0.0002 | 0.0001 | 0.0005 |
| 0.25 to 0.51 | 0.0175 | 0.0010 | 0.0087 | 0.0014 | 0.0007 | 0.0056 |
| 0.51 to 0.76 | 0.0567 | 0.0030 | 0.0261 | 0.0037 | 0.0019 | 0.0220 |
| 0.76 to 1.01 | 0.1249 | 0.0092 | 0.0616 | 0.0065 | 0.0042 | 0.0434 |
| 1.01 to 1.26 | 0.1826 | 0.0176 | 0.0958 | 0.0092 | 0.0054 | 0.0546 |
| 1.26 to 1.52 | 0.2050 | 0.0189 | 0.1283 | 0.0108 | 0.0054 | 0.0415 |
| 1.52 to 1.77 | 0.2067 | 0.0187 | 0.1372 | 0.0116 | 0.0060 | 0.0332 |
| 1.77 to 2.02 | 0.1722 | 0.0139 | 0.1233 | 0.0108 | 0.0069 | 0.0174 |
| 2.02 to 2.27 | 0.1642 | 0.0127 | 0.1277 | 0.0102 | 0.0045 | 0.0091 |
| 2.27 to 2.53 | 0.1586 | 0.0092 | 0.1271 | 0.0094 | 0.0056 | 0.0072 |
| 2.53 to 2.78 | 0.1774 | 0.0112 | 0.1445 | 0.0094 | 0.0039 | 0.0084 |
| 2.78 to 3.03 | 0.1527 | 0.0087 | 0.1257 | 0.0069 | 0.0028 | 0.0086 |
| 3.03 to 3.28 | 0.1216 | 0.0055 | 0.1007 | 0.0060 | 0.0025 | 0.0069 |
| 3.28 to 3.54 | 0.1497 | 0.0065 | 0.1286 | 0.0062 | 0.0025 | 0.0058 |
| 3.54 to 3.79 | 0.1042 | 0.0042 | 0.0870 | 0.0049 | 0.0025 | 0.0056 |
| 3.79 to 4.04 | 0.1167 | 0.0035 | 0.0938 | 0.0080 | 0.0038 | 0.0075 |
| 4.04 to 4.29 | 0.1378 | 0.0039 | 0.1039 | 0.0167 | 0.0063 | 0.0070 |
| 4.29 to 4.55 | 0.1378 | 0.0086 | 0.0977 | 0.0167 | 0.0098 | 0.0050 |
| 4.55 to 4.80 | 0.1005 | 0.0035 | 0.0712 | 0.0149 | 0.0077 | 0.0032 |
| 4.80 to 5.05 | 0.1037 | 0.0044 | 0.0736 | 0.0156 | 0.0073 | 0.0027 |
| 5.05 to 5.30 | 0.0793 | 0.0074 | 0.0527 | 0.0111 | 0.0059 | 0.0021 |
| 5.30 to 5.56 | 0.0824 | 0.0049 | 0.0692 | 0.0046 | 0.0021 | 0.0016 |
| 5.56 to 5.81 | 0.0291 | 0.0053 | 0.0197 | 0.0024 | 0.0012 | 0.0005 |
| 5.81 to 6.06 | 0.0167 | 0.0055 | 0.0100 | 0.0009 | 0.0002 | 0.0001 |
| 6.06 to 6.31 | 0.0229 | 0.0112 | 0.0112 | 0.0003 | 0.0001 | 0.0001 |
| 6.31 to 6.57 | 0.0201 | 0.0106 | 0.0093 | 0.0002 | 0.0001 | 0.0000 |
| 6.57 to 6.82 | 0.0522 | 0.0283 | 0.0229 | 0.0006 | 0.0003 | 0.0002 |
| 6.82 to 7.07 | 0.0101 | 0.0056 | 0.0042 | 0.0002 | 0.0001 | 0.0000 |
| 7.07 to 7.32 | 0.0741 | 0.0441 | 0.0291 | 0.0005 | 0.0002 | 0.0002 |
| 7.32 to 7.58 | 0.0206 | 0.0126 | 0.0078 | 0.0001 | 0.0000 | 0.0001 |

#### Heat capacity and entropy

With x = hν/kT, a mode adds k·x²eˣ/(eˣ − 1)² to the heat capacity, k[x/(eˣ − 1) − ln(1 − e⁻ˣ)] to the entropy, and hν/2 + kT ln(1 − e⁻ˣ) to the free energy. These are averaged over the mesh, and given per atom. The mean square frequency is 12.57 THz², which corresponds to a Debye temperature of (h/k)·√(5⟨ν²⟩/3) = 220 K.

| T (K) | Free energy (meV) | Energy (meV) | Entropy (k) | Cv (k) | Cv (J/(g K)) |
| --- | --- | --- | --- | --- | --- |
| 0 | 19.35 | 19.35 | 0.0000 | 0.0000 | 0.0000 |
| 30 | 18.91 | 20.27 | 0.5263 | 0.9383 | 0.0803 |
| 40 | 18.32 | 21.24 | 0.8486 | 1.3099 | 0.1121 |
| 50 | 17.44 | 22.51 | 1.1751 | 1.6174 | 0.1385 |
| 75 | 14.07 | 26.61 | 1.9404 | 2.1424 | 0.1834 |
| 100 | 9.16 | 31.57 | 2.6011 | 2.4369 | 0.2086 |
| 125 | 2.93 | 37.02 | 3.1649 | 2.6088 | 0.2233 |
| 150 | −4.42 | 42.77 | 3.6507 | 2.7149 | 0.2324 |
| 200 | −21.94 | 54.75 | 4.4498 | 2.8312 | 0.2424 |
| 250 | −42.54 | 67.08 | 5.0884 | 2.8893 | 0.2473 |
| 300 | −65.64 | 79.61 | 5.6184 | 2.9220 | 0.2501 |
| 350 | −90.84 | 92.25 | 6.0704 | 2.9422 | 0.2519 |
| 400 | −117.86 | 104.95 | 6.4642 | 2.9555 | 0.2530 |
| 450 | −146.48 | 117.71 | 6.8129 | 2.9647 | 0.2538 |
| 500 | −176.52 | 130.50 | 7.1256 | 2.9713 | 0.2544 |
| 600 | −240.33 | 156.14 | 7.6682 | 2.9799 | 0.2551 |
| 700 | −308.44 | 181.85 | 8.1280 | 2.9852 | 0.2556 |
| 800 | −380.24 | 207.59 | 8.5268 | 2.9886 | 0.2559 |
| 900 | −455.27 | 233.35 | 8.8790 | 2.9910 | 0.2561 |
| 1000 | −533.16 | 259.13 | 9.1942 | 2.9927 | 0.2562 |

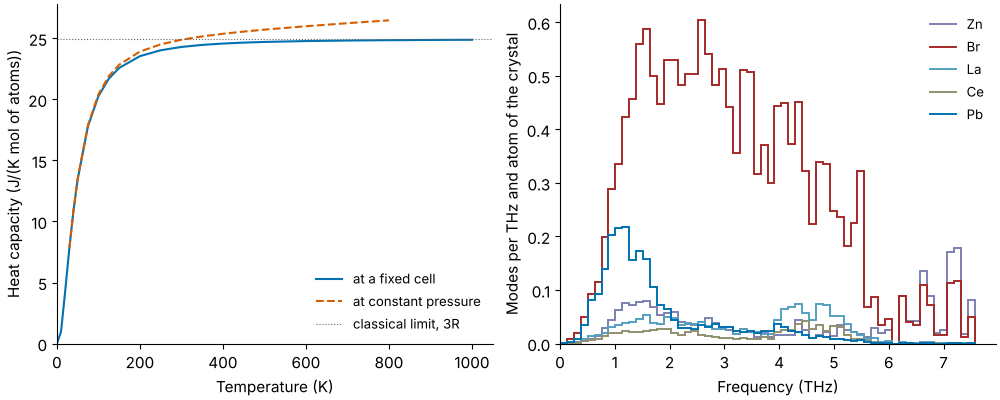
The lattice's heat capacity in F3 (left), and the density of the phonons from which it comes, divided among the elements by their shares of each mode's kinetic energy (right). The curve at constant pressure ends before the strain from warming passes 1.7% in the mean or 3% in one direction.

#### Stiffness

The cell was strained by ±0.6% in each of the six Voigt directions, with shears as engineering strains, and its atoms were relaxed each time. x, y and z are the Cartesian axes in which the conventional cell's unit vectors are a = (1.000, −0.001, 0.000), b = (0.001, 1.000, −0.002), c = (0.209, 0.375, 0.903). Stresses are in GPa, and positive in tension.

| Strain | xx | yy | zz | yz | xz | xy | Energy (meV/atom) | Largest shift (Å) |
| --- | --- | --- | --- | --- | --- | --- | --- | --- |
| +xx | 0.217 | 0.112 | 0.077 | 0.007 | 0.005 | 0.008 | 0.123 | 0.024 |
| −xx | −0.232 | −0.119 | −0.083 | −0.007 | −0.005 | −0.005 | 0.131 | 0.023 |
| +yy | 0.113 | 0.291 | 0.099 | 0.010 | −0.016 | 0.010 | 0.168 | 0.015 |
| −yy | −0.117 | −0.309 | −0.105 | −0.011 | 0.017 | −0.012 | 0.174 | 0.014 |
| +zz | 0.077 | 0.099 | 0.277 | 0.006 | −0.010 | 0.004 | 0.160 | 0.020 |
| −zz | −0.082 | −0.106 | −0.294 | −0.008 | 0.012 | −0.005 | 0.166 | 0.022 |
| +yz | 0.007 | 0.010 | 0.006 | 0.081 | −0.001 | −0.018 | 0.048 | 0.010 |
| −yz | −0.008 | −0.012 | −0.008 | −0.081 | 0.002 | 0.019 | 0.048 | 0.009 |
| +xz | 0.004 | −0.016 | −0.011 | −0.002 | 0.046 | 0.013 | 0.029 | 0.010 |
| −xz | −0.006 | 0.016 | 0.010 | 0.001 | −0.046 | −0.013 | 0.026 | 0.010 |
| +xy | 0.005 | 0.010 | 0.004 | −0.018 | 0.013 | 0.070 | 0.042 | 0.011 |
| −xy | −0.008 | −0.012 | −0.005 | 0.018 | −0.013 | −0.069 | 0.038 | 0.012 |

Each column of the stiffness is the difference between two such stresses over 0.012. So C₁₁ = (0.217 − (−0.232))/0.012 = 37.4 GPa. Making the matrix symmetric and giving it the relaxed structure's symmetry changes no entry by more than 0.1 GPa.

| C (GPa) | xx | yy | zz | yz | xz | xy |
| --- | --- | --- | --- | --- | --- | --- |
| xx | 37.4 | 19.2 | 13.3 | 1.2 | 0.9 | 1.1 |
| yy | 19.2 | 50.0 | 17.1 | 1.8 | −2.7 | 1.8 |
| zz | 13.3 | 17.1 | 47.6 | 1.2 | −1.8 | 0.7 |
| yz | 1.2 | 1.8 | 1.2 | 13.5 | −0.2 | −3.1 |
| xz | 0.9 | −2.7 | −1.8 | −0.2 | 7.7 | 2.2 |
| xy | 1.1 | 1.8 | 0.7 | −3.1 | 2.2 | 11.5 |

Its least eigenvalue is 6.1 GPa, so it resists every strain. Its inverse is the compliance S, and one over the sum of S's upper left nine entries is the static bulk modulus under even pressure, 24.9 GPa.

#### Grüneisen parameters

The force constants were calculated again in each of the twelve strained cells. A mode with eigenvector e and angular frequency ω then has γᵢ = −⟨e|∂D/∂εᵢ|e⟩/(2ω²) = −∂ln ω/∂εᵢ, where D is the dynamical matrix, and its volume parameter is the mean of γ along x, y and z. The optical modes at Γ are these. Modes within 0.005 THz share their mean. No separate long-range electric term is added to the phonons, so the splitting of longitudinal from transverse optical modes is missing at Γ and rough near it.

| Mode | THz | Mostly | γ xx | γ yy | γ zz | γ volume |
| --- | --- | --- | --- | --- | --- | --- |
| 4 | 0.62 | Pb 53% | 3.97 | 1.30 | 0.37 | 1.88 |
| 5 | 0.63 | Pb 55% | 2.63 | 1.43 | −0.28 | 1.26 |
| 6 | 0.84 | Br 43% | 1.38 | 2.88 | 1.08 | 1.78 |
| 7 | 0.85 | Br 48% | 1.86 | 2.43 | 1.49 | 1.93 |
| 8 | 0.90 | Br 48% | 0.25 | 3.59 | 1.09 | 1.65 |
| 9 | 0.91 | Br 66% | 2.13 | 2.88 | 0.91 | 1.97 |
| 10 | 0.92 | Br 45% | 0.81 | 4.68 | 1.36 | 2.28 |
| 11 | 0.96 | Br 42% | 2.48 | 2.67 | 1.35 | 2.16 |
| 12 | 1.00 | Br 49% | 1.07 | 3.12 | 0.99 | 1.73 |
| 13 | 1.01 | Br 49% | 1.15 | 2.50 | 1.02 | 1.56 |
| 14 | 1.05 | Br 44% | 2.12 | 3.58 | 2.38 | 2.69 |
| 15 | 1.05 | Br 42% | 2.12 | 3.58 | 2.38 | 2.69 |
| 16 | 1.09 | Br 46% | 1.73 | 2.42 | 0.02 | 1.39 |
| 17 | 1.12 | Br 49% | 1.82 | 1.95 | 1.47 | 1.75 |
| 18 | 1.13 | Br 49% | 2.15 | 2.08 | 2.36 | 2.20 |
| 19 | 1.14 | Br 57% | 1.76 | 2.16 | 1.40 | 1.77 |
| 20 | 1.17 | Br 42% | 1.67 | 1.82 | 1.55 | 1.68 |
| 21 | 1.18 | Br 57% | 1.20 | 1.11 | 0.33 | 0.88 |
| 22 | 1.23 | Pb 45% | 1.48 | 1.86 | 0.87 | 1.40 |
| 23 | 1.27 | Br 65% | 1.48 | 1.68 | 1.14 | 1.43 |
| 24 | 1.28 | Br 46% | 1.12 | 1.77 | 1.11 | 1.33 |
| 25 | 1.30 | Br 60% | 1.04 | 1.34 | 0.92 | 1.10 |
| 26 | 1.31 | Br 65% | 0.95 | 1.50 | 0.88 | 1.11 |
| 27 | 1.32 | Br 73% | 0.75 | 2.00 | 0.96 | 1.23 |
| 28 | 1.35 | Br 64% | 1.60 | 1.04 | 1.01 | 1.22 |
| 29 | 1.37 | Br 65% | 1.55 | 1.61 | 1.04 | 1.40 |
| 30 | 1.39 | Br 62% | 2.13 | 1.74 | 1.11 | 1.66 |
| 31 | 1.43 | Br 62% | 2.03 | 1.99 | 2.26 | 2.09 |
| 32 | 1.46 | Br 71% | 1.53 | 1.39 | 1.35 | 1.42 |
| 33 | 1.47 | Br 68% | 1.77 | 1.38 | 1.48 | 1.54 |
| 34 | 1.49 | Br 66% | 1.54 | 1.20 | 1.13 | 1.29 |
| 35 | 1.51 | Br 69% | 1.37 | 1.76 | 1.55 | 1.56 |
| 36 | 1.51 | Br 69% | 1.44 | 1.40 | 1.25 | 1.36 |
| 37 | 1.53 | Br 62% | 1.31 | 1.39 | 1.89 | 1.53 |
| 38 | 1.54 | Br 68% | 1.53 | 1.38 | 1.59 | 1.50 |
| 39 | 1.57 | Br 70% | 1.35 | 1.09 | 1.12 | 1.19 |
| 40 | 1.59 | Br 70% | 1.48 | 0.90 | 1.04 | 1.14 |
| 41 | 1.61 | Br 63% | 1.53 | 1.19 | 1.61 | 1.44 |
| 42 | 1.63 | Br 61% | 1.33 | 1.58 | 1.53 | 1.48 |
| 43 | 1.66 | Br 60% | 1.65 | 1.60 | 1.41 | 1.55 |
| 44 | 1.69 | Br 73% | 1.74 | 1.64 | 1.57 | 1.65 |
| 45 | 1.70 | Br 66% | 1.77 | 1.65 | 1.60 | 1.67 |
| 46 | 1.73 | Br 63% | 1.24 | 1.66 | 2.01 | 1.64 |
| 47 | 1.75 | Br 60% | 1.31 | 1.92 | 2.10 | 1.78 |
| 48 | 1.76 | Br 69% | 1.32 | 1.52 | 1.46 | 1.43 |
| 49 | 1.79 | Br 68% | 1.26 | 1.74 | 1.20 | 1.40 |
| 50 | 1.80 | Br 69% | 1.23 | 1.35 | 1.25 | 1.27 |
| 51 | 1.82 | Br 75% | 0.89 | 1.81 | 0.88 | 1.19 |
| 52 | 1.84 | Br 77% | 1.13 | 1.46 | 1.10 | 1.23 |
| 53 | 1.87 | Br 79% | 0.83 | 1.48 | 0.78 | 1.03 |
| 54 | 1.89 | Br 73% | 1.33 | 1.82 | 1.33 | 1.49 |
| 55 | 1.91 | Br 76% | 1.07 | 1.98 | 1.52 | 1.52 |
| 56 | 1.94 | Br 70% | 1.22 | 1.72 | 1.73 | 1.56 |
| 57 | 1.96 | Br 77% | 1.09 | 1.30 | 1.63 | 1.34 |
| 58 | 1.98 | Br 74% | 1.07 | 1.67 | 1.44 | 1.39 |
| 59 | 2.00 | Br 74% | 1.46 | 2.03 | 1.31 | 1.60 |
| 60 | 2.03 | Br 74% | 0.78 | 1.55 | 0.95 | 1.09 |
| 61 | 2.05 | Br 74% | 1.04 | 1.49 | 1.47 | 1.34 |
| 62 | 2.08 | Br 77% | 0.67 | 1.25 | 0.88 | 0.93 |
| 63 | 2.12 | Br 79% | 1.30 | 1.63 | 1.29 | 1.40 |
| 64 | 2.14 | Br 80% | 1.54 | 1.67 | 1.71 | 1.64 |
| 65 | 2.17 | Br 85% | 1.25 | 1.52 | 1.28 | 1.35 |
| 66 | 2.18 | Br 82% | 1.06 | 1.48 | 1.57 | 1.37 |
| 67 | 2.20 | Br 79% | 0.91 | 1.47 | 0.95 | 1.11 |
| 68 | 2.30 | Br 80% | 1.10 | 1.65 | 1.21 | 1.32 |
| 69 | 2.31 | Br 79% | 1.21 | 1.84 | 1.60 | 1.55 |
| 70 | 2.33 | Br 77% | 1.02 | 1.78 | 1.36 | 1.38 |
| 71 | 2.36 | Br 77% | 0.85 | 1.37 | 1.27 | 1.16 |
| 72 | 2.39 | Br 79% | 1.02 | 1.41 | 1.11 | 1.18 |
| 73 | 2.43 | Br 74% | 1.10 | 1.06 | 1.35 | 1.17 |
| 74 | 2.46 | Br 81% | 1.09 | 1.27 | 1.58 | 1.31 |
| 75 | 2.47 | Br 82% | 1.41 | 1.43 | 1.75 | 1.53 |
| 76 | 2.49 | Br 88% | 0.70 | 1.95 | 1.23 | 1.30 |
| 77 | 2.51 | Br 80% | 1.26 | 1.36 | 1.84 | 1.49 |
| 78 | 2.53 | Br 87% | 1.06 | 1.64 | 1.35 | 1.35 |
| 79 | 2.55 | Br 85% | 1.27 | 1.76 | 1.37 | 1.47 |
| 80 | 2.57 | Br 86% | 1.33 | 2.00 | 1.41 | 1.58 |
| 81 | 2.60 | Br 83% | 1.21 | 2.08 | 1.23 | 1.51 |
| 82 | 2.60 | Br 81% | 1.21 | 2.08 | 1.23 | 1.51 |
| 83 | 2.65 | Br 77% | 1.32 | 1.65 | 1.63 | 1.53 |
| 84 | 2.67 | Br 83% | 1.31 | 1.68 | 1.38 | 1.46 |
| 85 | 2.69 | Br 81% | 1.25 | 2.15 | 1.46 | 1.62 |
| 86 | 2.72 | Br 87% | 1.50 | 1.72 | 1.34 | 1.52 |
| 87 | 2.73 | Br 80% | 1.43 | 1.62 | 1.33 | 1.46 |
| 88 | 2.74 | Br 77% | 1.04 | 1.66 | 1.23 | 1.31 |
| 89 | 2.79 | Br 71% | 1.54 | 1.28 | 1.00 | 1.27 |
| 90 | 2.80 | Br 82% | 1.46 | 1.39 | 1.27 | 1.37 |
| 91 | 2.81 | Br 78% | 1.42 | 1.91 | 1.27 | 1.53 |
| 92 | 2.85 | Br 74% | 1.43 | 1.82 | 1.27 | 1.51 |
| 93 | 2.89 | Br 81% | 0.89 | 1.59 | 1.01 | 1.16 |
| 94 | 2.94 | Br 86% | 1.08 | 1.79 | 1.22 | 1.36 |
| 95 | 2.96 | Br 81% | 1.11 | 1.50 | 1.13 | 1.25 |
| 96 | 2.97 | Br 83% | 1.40 | 1.53 | 1.04 | 1.32 |
| 97 | 3.03 | Br 75% | 1.38 | 1.19 | 1.04 | 1.20 |
| 98 | 3.06 | Br 82% | 1.22 | 1.30 | 0.88 | 1.14 |
| 99 | 3.07 | Br 87% | 1.30 | 1.75 | 1.18 | 1.41 |
| 100 | 3.09 | Br 86% | 1.32 | 1.81 | 1.36 | 1.50 |
| 101 | 3.12 | Br 85% | 1.24 | 1.55 | 1.13 | 1.30 |
| 102 | 3.15 | Br 86% | 1.34 | 1.76 | 1.46 | 1.52 |
| 103 | 3.20 | Br 78% | 1.37 | 0.98 | 0.62 | 0.99 |
| 104 | 3.24 | Br 89% | 1.22 | 1.32 | 1.01 | 1.18 |
| 105 | 3.31 | Br 84% | 0.85 | 1.47 | 1.20 | 1.17 |
| 106 | 3.33 | Br 87% | 1.01 | 1.46 | 0.85 | 1.11 |
| 107 | 3.36 | Br 85% | 1.08 | 1.38 | 0.90 | 1.12 |
| 108 | 3.38 | Br 85% | 0.96 | 1.45 | 0.95 | 1.12 |
| 109 | 3.41 | Br 85% | 0.93 | 1.57 | 0.79 | 1.10 |
| 110 | 3.43 | Br 85% | 0.90 | 1.68 | 0.99 | 1.19 |
| 111 | 3.44 | Br 89% | 1.11 | 1.47 | 0.99 | 1.19 |
| 112 | 3.45 | Br 89% | 0.98 | 1.31 | 0.87 | 1.05 |
| 113 | 3.46 | Br 87% | 0.98 | 1.31 | 0.87 | 1.05 |
| 114 | 3.50 | Br 94% | 0.96 | 1.95 | 1.02 | 1.31 |
| 115 | 3.60 | Br 79% | 1.31 | 1.06 | 0.62 | 0.99 |
| 116 | 3.65 | Br 84% | 1.17 | 1.14 | 0.65 | 0.99 |
| 117 | 3.68 | Br 84% | 0.92 | 0.90 | 0.57 | 0.80 |
| 118 | 3.71 | Br 82% | 1.16 | 0.46 | 0.44 | 0.69 |
| 119 | 3.77 | Br 86% | 0.74 | 1.12 | 0.92 | 0.93 |
| 120 | 3.78 | Br 84% | 0.64 | 1.06 | 0.93 | 0.88 |
| 121 | 3.82 | Br 82% | 0.64 | 0.85 | 0.83 | 0.77 |
| 122 | 3.91 | Br 85% | 0.64 | 0.73 | 1.04 | 0.80 |
| 123 | 3.92 | Br 86% | 0.68 | 0.69 | 1.01 | 0.79 |
| 124 | 3.95 | Br 81% | 0.58 | 0.83 | 1.08 | 0.83 |
| 125 | 3.98 | Br 82% | 0.63 | 0.84 | 0.88 | 0.78 |
| 126 | 4.00 | Br 72% | 0.50 | 1.05 | 1.06 | 0.87 |
| 127 | 4.01 | Br 80% | 0.57 | 1.16 | 0.87 | 0.87 |
| 128 | 4.03 | Br 75% | 0.53 | 1.06 | 0.94 | 0.84 |
| 129 | 4.07 | Br 74% | 0.51 | 1.15 | 0.83 | 0.83 |
| 130 | 4.10 | Br 75% | 0.62 | 0.87 | 0.75 | 0.74 |
| 131 | 4.11 | Br 79% | 0.44 | 0.90 | 0.97 | 0.77 |
| 132 | 4.21 | Br 73% | 0.86 | 1.23 | 0.82 | 0.97 |
| 133 | 4.21 | Br 66% | 0.81 | 1.38 | 1.27 | 1.15 |
| 134 | 4.24 | Br 73% | 0.76 | 1.02 | 1.16 | 0.98 |
| 135 | 4.27 | Br 70% | 0.59 | 1.03 | 1.41 | 1.01 |
| 136 | 4.31 | Br 69% | 0.77 | 1.34 | 1.21 | 1.11 |
| 137 | 4.33 | Br 76% | 0.69 | 0.84 | 1.05 | 0.86 |
| 138 | 4.35 | Br 70% | 0.69 | 0.99 | 1.12 | 0.93 |
| 139 | 4.35 | Br 71% | 0.62 | 1.08 | 1.18 | 0.96 |
| 140 | 4.40 | Br 70% | 0.62 | 0.94 | 0.98 | 0.85 |
| 141 | 4.44 | Br 70% | 0.69 | 0.98 | 0.86 | 0.84 |
| 142 | 4.51 | Br 65% | 0.84 | 1.32 | 1.04 | 1.06 |
| 143 | 4.53 | Br 78% | 0.44 | 0.85 | 0.91 | 0.73 |
| 144 | 4.57 | Br 75% | 0.62 | 0.89 | 0.88 | 0.79 |
| 145 | 4.62 | Br 63% | 1.18 | 1.03 | 1.01 | 1.08 |
| 146 | 4.64 | Br 66% | 1.29 | 1.05 | 0.99 | 1.11 |
| 147 | 4.65 | Br 63% | 0.88 | 0.90 | 0.73 | 0.84 |
| 148 | 4.71 | Br 60% | 0.94 | 0.82 | 1.47 | 1.08 |
| 149 | 4.76 | Br 76% | 0.65 | 0.91 | 0.91 | 0.83 |
| 150 | 4.78 | Br 69% | 0.59 | 0.85 | 0.94 | 0.79 |
| 151 | 4.81 | Br 69% | 0.74 | 0.81 | 0.91 | 0.82 |
| 152 | 4.86 | Br 88% | 0.82 | 0.38 | 0.67 | 0.62 |
| 153 | 4.90 | Br 77% | 0.60 | 0.43 | 0.87 | 0.64 |
| 154 | 4.91 | Br 76% | 0.87 | 0.65 | 0.66 | 0.73 |
| 155 | 4.97 | Br 74% | 1.31 | 0.59 | 0.70 | 0.87 |
| 156 | 4.98 | Br 71% | 1.49 | 0.75 | 0.58 | 0.94 |
| 157 | 4.99 | Br 69% | 1.46 | 0.72 | 0.58 | 0.92 |
| 158 | 5.11 | Br 61% | 0.43 | 0.55 | 1.13 | 0.70 |
| 159 | 5.14 | Br 62% | 0.48 | 0.33 | 0.98 | 0.60 |
| 160 | 5.20 | Br 66% | 0.51 | 0.43 | 1.08 | 0.67 |
| 161 | 5.25 | Br 68% | 0.38 | 0.77 | 0.68 | 0.61 |
| 162 | 5.37 | Br 80% | 0.34 | 0.72 | 0.55 | 0.54 |
| 163 | 5.40 | Br 81% | 0.31 | 1.26 | 0.52 | 0.70 |
| 164 | 5.46 | Br 91% | 0.28 | 1.25 | 0.37 | 0.63 |
| 165 | 5.47 | Br 88% | 0.25 | 1.49 | 0.27 | 0.67 |
| 166 | 5.55 | Br 83% | 0.44 | 1.14 | 0.39 | 0.66 |
| 167 | 5.69 | Br 70% | 0.40 | 1.29 | 0.05 | 0.58 |
| 168 | 5.91 | Br 61% | 0.42 | 0.86 | 0.04 | 0.44 |
| 169 | 6.20 | Br 49% | 0.90 | 0.45 | 0.15 | 0.50 |
| 170 | 6.30 | Zn 51% | 0.62 | 0.27 | 0.20 | 0.37 |
| 171 | 6.53 | Zn 55% | 0.53 | 0.85 | 0.66 | 0.68 |
| 172 | 6.66 | Zn 55% | 0.19 | 1.63 | 0.38 | 0.74 |
| 173 | 6.69 | Zn 54% | 0.16 | 1.67 | 0.42 | 0.75 |
| 174 | 6.70 | Zn 55% | 0.63 | 1.18 | 0.61 | 0.81 |
| 175 | 7.05 | Zn 60% | −0.11 | 1.67 | 0.48 | 0.68 |
| 176 | 7.13 | Zn 60% | 0.37 | 1.19 | 0.82 | 0.79 |
| 177 | 7.18 | Zn 59% | 0.43 | 0.96 | 0.68 | 0.69 |
| 178 | 7.23 | Zn 60% | 0.40 | 0.91 | 0.79 | 0.70 |
| 179 | 7.29 | Zn 60% | 0.32 | 1.14 | 0.74 | 0.73 |
| 180 | 7.51 | Zn 62% | 0.59 | 0.45 | 1.27 | 0.77 |

Over the whole mesh, with the branches numbered by frequency at each wave vector:

| Branch | Range (THz) | Mean γ | Its standard deviation | Heat capacity at 300 K (k) | Mostly |
| --- | --- | --- | --- | --- | --- |
| 1 | 0.09 to 0.64 | 2.66 | 1.44 | 0.993 | Br 49% |
| 2 | 0.14 to 0.67 | 2.15 | 0.80 | 0.999 | Br 47% |
| 3 | 0.28 to 0.73 | 2.11 | 0.58 | 0.999 | Br 47% |
| 4 | 0.48 to 0.79 | 2.12 | 0.49 | 0.999 | Br 46% |
| 5 | 0.54 to 0.83 | 1.99 | 0.45 | 0.999 | Br 48% |
| 6 | 0.65 to 0.87 | 2.12 | 0.52 | 0.999 | Br 50% |
| 7 | 0.80 to 0.89 | 2.10 | 0.37 | 0.998 | Br 51% |
| 8 | 0.80 to 0.93 | 1.99 | 0.37 | 0.998 | Br 49% |
| 9 | 0.86 to 0.94 | 1.82 | 0.36 | 0.998 | Br 49% |
| 10 | 0.89 to 0.98 | 1.83 | 0.33 | 0.998 | Br 49% |
| 11 | 0.93 to 1.00 | 1.94 | 0.31 | 0.998 | Br 49% |
| 12 | 0.96 to 1.03 | 1.90 | 0.31 | 0.998 | Br 48% |
| 13 | 0.99 to 1.05 | 1.82 | 0.32 | 0.998 | Br 50% |
| 14 | 1.00 to 1.08 | 1.87 | 0.31 | 0.998 | Br 50% |
| 15 | 1.04 to 1.11 | 1.77 | 0.30 | 0.998 | Br 50% |
| 16 | 1.06 to 1.12 | 1.70 | 0.35 | 0.997 | Br 50% |
| 17 | 1.09 to 1.15 | 1.65 | 0.28 | 0.997 | Br 51% |
| 18 | 1.12 to 1.17 | 1.63 | 0.23 | 0.997 | Br 53% |
| 19 | 1.14 to 1.19 | 1.60 | 0.28 | 0.997 | Br 54% |
| 20 | 1.16 to 1.22 | 1.60 | 0.26 | 0.997 | Br 54% |
| 21 | 1.18 to 1.24 | 1.56 | 0.24 | 0.997 | Br 54% |
| 22 | 1.20 to 1.26 | 1.53 | 0.21 | 0.997 | Br 55% |
| 23 | 1.22 to 1.28 | 1.44 | 0.18 | 0.997 | Br 56% |
| 24 | 1.25 to 1.30 | 1.43 | 0.21 | 0.997 | Br 57% |
| 25 | 1.27 to 1.32 | 1.46 | 0.20 | 0.996 | Br 60% |
| 26 | 1.29 to 1.34 | 1.46 | 0.25 | 0.996 | Br 62% |
| 27 | 1.31 to 1.37 | 1.42 | 0.20 | 0.996 | Br 63% |
| 28 | 1.32 to 1.39 | 1.46 | 0.17 | 0.996 | Br 62% |
| 29 | 1.35 to 1.41 | 1.53 | 0.19 | 0.996 | Br 64% |
| 30 | 1.38 to 1.44 | 1.55 | 0.15 | 0.996 | Br 64% |
| 31 | 1.40 to 1.46 | 1.53 | 0.18 | 0.996 | Br 63% |
| 32 | 1.42 to 1.47 | 1.55 | 0.19 | 0.996 | Br 64% |
| 33 | 1.44 to 1.49 | 1.54 | 0.17 | 0.995 | Br 64% |
| 34 | 1.46 to 1.51 | 1.53 | 0.13 | 0.995 | Br 64% |
| 35 | 1.48 to 1.52 | 1.49 | 0.16 | 0.995 | Br 64% |
| 36 | 1.50 to 1.54 | 1.50 | 0.17 | 0.995 | Br 65% |
| 37 | 1.51 to 1.56 | 1.48 | 0.17 | 0.995 | Br 65% |
| 38 | 1.53 to 1.58 | 1.45 | 0.20 | 0.995 | Br 65% |
| 39 | 1.56 to 1.59 | 1.44 | 0.18 | 0.995 | Br 65% |
| 40 | 1.57 to 1.61 | 1.42 | 0.17 | 0.995 | Br 65% |
| 41 | 1.58 to 1.63 | 1.41 | 0.17 | 0.994 | Br 65% |
| 42 | 1.60 to 1.66 | 1.40 | 0.14 | 0.994 | Br 67% |
| 43 | 1.62 to 1.68 | 1.46 | 0.15 | 0.994 | Br 68% |
| 44 | 1.64 to 1.71 | 1.48 | 0.14 | 0.994 | Br 68% |
| 45 | 1.66 to 1.72 | 1.55 | 0.16 | 0.994 | Br 69% |
| 46 | 1.70 to 1.75 | 1.44 | 0.19 | 0.994 | Br 67% |
| 47 | 1.71 to 1.76 | 1.44 | 0.15 | 0.994 | Br 67% |
| 48 | 1.74 to 1.78 | 1.37 | 0.17 | 0.993 | Br 67% |
| 49 | 1.77 to 1.81 | 1.36 | 0.15 | 0.993 | Br 70% |
| 50 | 1.79 to 1.85 | 1.35 | 0.18 | 0.993 | Br 70% |
| 51 | 1.81 to 1.86 | 1.42 | 0.18 | 0.993 | Br 70% |
| 52 | 1.83 to 1.91 | 1.51 | 0.19 | 0.993 | Br 70% |
| 53 | 1.86 to 1.92 | 1.42 | 0.16 | 0.992 | Br 72% |
| 54 | 1.89 to 1.95 | 1.47 | 0.12 | 0.992 | Br 72% |
| 55 | 1.90 to 1.97 | 1.45 | 0.13 | 0.992 | Br 72% |
| 56 | 1.94 to 1.99 | 1.38 | 0.13 | 0.992 | Br 73% |
| 57 | 1.96 to 2.01 | 1.35 | 0.11 | 0.992 | Br 74% |
| 58 | 1.98 to 2.04 | 1.36 | 0.11 | 0.991 | Br 74% |
| 59 | 2.00 to 2.06 | 1.40 | 0.11 | 0.991 | Br 74% |
| 60 | 2.03 to 2.08 | 1.36 | 0.11 | 0.991 | Br 75% |
| 61 | 2.05 to 2.09 | 1.37 | 0.10 | 0.991 | Br 75% |
| 62 | 2.07 to 2.12 | 1.22 | 0.13 | 0.991 | Br 75% |
| 63 | 2.11 to 2.15 | 1.26 | 0.11 | 0.990 | Br 78% |
| 64 | 2.13 to 2.17 | 1.33 | 0.15 | 0.990 | Br 80% |
| 65 | 2.15 to 2.19 | 1.30 | 0.13 | 0.990 | Br 81% |
| 66 | 2.17 to 2.23 | 1.31 | 0.12 | 0.990 | Br 81% |
| 67 | 2.20 to 2.24 | 1.30 | 0.12 | 0.989 | Br 80% |
| 68 | 2.23 to 2.30 | 1.35 | 0.10 | 0.989 | Br 80% |
| 69 | 2.26 to 2.34 | 1.36 | 0.09 | 0.989 | Br 80% |
| 70 | 2.27 to 2.35 | 1.35 | 0.06 | 0.989 | Br 80% |
| 71 | 2.32 to 2.37 | 1.36 | 0.12 | 0.988 | Br 80% |
| 72 | 2.34 to 2.39 | 1.40 | 0.11 | 0.988 | Br 79% |
| 73 | 2.36 to 2.43 | 1.38 | 0.11 | 0.988 | Br 79% |
| 74 | 2.39 to 2.46 | 1.30 | 0.10 | 0.988 | Br 77% |
| 75 | 2.42 to 2.48 | 1.38 | 0.14 | 0.987 | Br 81% |
| 76 | 2.44 to 2.51 | 1.40 | 0.12 | 0.987 | Br 81% |
| 77 | 2.47 to 2.53 | 1.42 | 0.12 | 0.987 | Br 82% |
| 78 | 2.50 to 2.55 | 1.42 | 0.11 | 0.986 | Br 83% |
| 79 | 2.52 to 2.58 | 1.45 | 0.12 | 0.986 | Br 83% |
| 80 | 2.54 to 2.59 | 1.45 | 0.12 | 0.986 | Br 82% |
| 81 | 2.57 to 2.61 | 1.46 | 0.10 | 0.986 | Br 82% |
| 82 | 2.59 to 2.64 | 1.48 | 0.09 | 0.986 | Br 82% |
| 83 | 2.61 to 2.66 | 1.47 | 0.15 | 0.985 | Br 81% |
| 84 | 2.63 to 2.68 | 1.39 | 0.14 | 0.985 | Br 82% |
| 85 | 2.66 to 2.71 | 1.39 | 0.09 | 0.985 | Br 82% |
| 86 | 2.68 to 2.74 | 1.39 | 0.09 | 0.984 | Br 82% |
| 87 | 2.72 to 2.76 | 1.47 | 0.14 | 0.984 | Br 81% |
| 88 | 2.74 to 2.78 | 1.39 | 0.12 | 0.984 | Br 78% |
| 89 | 2.76 to 2.81 | 1.38 | 0.08 | 0.984 | Br 79% |
| 90 | 2.79 to 2.85 | 1.36 | 0.09 | 0.983 | Br 79% |
| 91 | 2.81 to 2.88 | 1.31 | 0.10 | 0.983 | Br 82% |
| 92 | 2.83 to 2.92 | 1.33 | 0.08 | 0.983 | Br 82% |
| 93 | 2.86 to 2.94 | 1.32 | 0.07 | 0.982 | Br 84% |
| 94 | 2.89 to 2.96 | 1.35 | 0.06 | 0.982 | Br 85% |
| 95 | 2.90 to 2.99 | 1.34 | 0.08 | 0.982 | Br 84% |
| 96 | 2.94 to 3.01 | 1.32 | 0.08 | 0.981 | Br 83% |
| 97 | 2.99 to 3.04 | 1.31 | 0.06 | 0.981 | Br 83% |
| 98 | 3.01 to 3.06 | 1.27 | 0.07 | 0.981 | Br 82% |
| 99 | 3.05 to 3.10 | 1.25 | 0.07 | 0.980 | Br 81% |
| 100 | 3.07 to 3.13 | 1.22 | 0.10 | 0.980 | Br 81% |
| 101 | 3.10 to 3.16 | 1.31 | 0.07 | 0.979 | Br 83% |
| 102 | 3.14 to 3.19 | 1.36 | 0.07 | 0.979 | Br 84% |
| 103 | 3.18 to 3.24 | 1.11 | 0.06 | 0.978 | Br 83% |
| 104 | 3.22 to 3.28 | 1.14 | 0.05 | 0.978 | Br 85% |
| 105 | 3.26 to 3.31 | 1.12 | 0.05 | 0.977 | Br 85% |
| 106 | 3.28 to 3.34 | 1.11 | 0.06 | 0.977 | Br 85% |
| 107 | 3.31 to 3.36 | 1.13 | 0.05 | 0.977 | Br 86% |
| 108 | 3.34 to 3.39 | 1.10 | 0.05 | 0.976 | Br 85% |
| 109 | 3.37 to 3.43 | 1.12 | 0.05 | 0.976 | Br 86% |
| 110 | 3.39 to 3.46 | 1.11 | 0.04 | 0.975 | Br 87% |
| 111 | 3.42 to 3.47 | 1.10 | 0.04 | 0.975 | Br 87% |
| 112 | 3.44 to 3.50 | 1.07 | 0.06 | 0.975 | Br 85% |
| 113 | 3.46 to 3.54 | 1.10 | 0.08 | 0.974 | Br 86% |
| 114 | 3.50 to 3.57 | 1.11 | 0.07 | 0.974 | Br 87% |
| 115 | 3.58 to 3.65 | 0.98 | 0.07 | 0.973 | Br 81% |
| 116 | 3.60 to 3.67 | 1.02 | 0.06 | 0.972 | Br 84% |
| 117 | 3.61 to 3.70 | 0.90 | 0.11 | 0.972 | Br 84% |
| 118 | 3.63 to 3.73 | 0.84 | 0.11 | 0.971 | Br 83% |
| 119 | 3.69 to 3.78 | 0.88 | 0.08 | 0.971 | Br 84% |
| 120 | 3.75 to 3.82 | 0.79 | 0.10 | 0.970 | Br 83% |
| 121 | 3.78 to 3.85 | 0.83 | 0.08 | 0.970 | Br 83% |
| 122 | 3.84 to 3.92 | 0.81 | 0.07 | 0.969 | Br 83% |
| 123 | 3.86 to 3.96 | 0.81 | 0.08 | 0.968 | Br 82% |
| 124 | 3.90 to 3.99 | 0.82 | 0.08 | 0.968 | Br 80% |
| 125 | 3.92 to 4.01 | 0.81 | 0.07 | 0.967 | Br 79% |
| 126 | 3.93 to 4.05 | 0.84 | 0.08 | 0.967 | Br 78% |
| 127 | 3.98 to 4.08 | 0.88 | 0.08 | 0.966 | Br 78% |
| 128 | 4.03 to 4.10 | 0.87 | 0.09 | 0.966 | Br 77% |
| 129 | 4.05 to 4.13 | 0.87 | 0.07 | 0.965 | Br 77% |
| 130 | 4.08 to 4.15 | 0.90 | 0.06 | 0.965 | Br 76% |
| 131 | 4.10 to 4.17 | 0.90 | 0.06 | 0.964 | Br 76% |
| 132 | 4.13 to 4.22 | 0.92 | 0.07 | 0.964 | Br 74% |
| 133 | 4.17 to 4.26 | 0.95 | 0.06 | 0.963 | Br 73% |
| 134 | 4.19 to 4.29 | 0.94 | 0.05 | 0.962 | Br 74% |
| 135 | 4.22 to 4.32 | 0.93 | 0.06 | 0.962 | Br 74% |
| 136 | 4.26 to 4.35 | 0.96 | 0.06 | 0.961 | Br 72% |
| 137 | 4.30 to 4.36 | 0.94 | 0.08 | 0.961 | Br 72% |
| 138 | 4.33 to 4.39 | 0.92 | 0.07 | 0.960 | Br 72% |
| 139 | 4.36 to 4.40 | 0.92 | 0.07 | 0.960 | Br 71% |
| 140 | 4.39 to 4.45 | 0.96 | 0.05 | 0.959 | Br 70% |
| 141 | 4.40 to 4.46 | 0.94 | 0.06 | 0.959 | Br 70% |
| 142 | 4.44 to 4.53 | 0.90 | 0.08 | 0.958 | Br 71% |
| 143 | 4.49 to 4.56 | 0.93 | 0.06 | 0.957 | Br 69% |
| 144 | 4.52 to 4.60 | 0.92 | 0.08 | 0.957 | Br 70% |
| 145 | 4.60 to 4.66 | 0.93 | 0.06 | 0.955 | Br 72% |
| 146 | 4.63 to 4.69 | 0.94 | 0.06 | 0.955 | Br 70% |
| 147 | 4.65 to 4.73 | 0.93 | 0.06 | 0.954 | Br 69% |
| 148 | 4.69 to 4.77 | 0.85 | 0.09 | 0.954 | Br 73% |
| 149 | 4.73 to 4.82 | 0.85 | 0.05 | 0.953 | Br 72% |
| 150 | 4.77 to 4.85 | 0.85 | 0.07 | 0.952 | Br 69% |
| 151 | 4.80 to 4.88 | 0.82 | 0.06 | 0.951 | Br 71% |
| 152 | 4.85 to 4.91 | 0.79 | 0.06 | 0.951 | Br 74% |
| 153 | 4.87 to 4.96 | 0.76 | 0.07 | 0.950 | Br 73% |
| 154 | 4.90 to 5.04 | 0.83 | 0.08 | 0.949 | Br 72% |
| 155 | 4.95 to 5.10 | 0.80 | 0.09 | 0.948 | Br 68% |
| 156 | 4.97 to 5.13 | 0.77 | 0.09 | 0.947 | Br 67% |
| 157 | 4.99 to 5.17 | 0.74 | 0.10 | 0.946 | Br 66% |
| 158 | 5.04 to 5.21 | 0.71 | 0.06 | 0.946 | Br 63% |
| 159 | 5.07 to 5.29 | 0.68 | 0.07 | 0.945 | Br 65% |
| 160 | 5.17 to 5.33 | 0.63 | 0.06 | 0.943 | Br 71% |
| 161 | 5.21 to 5.40 | 0.66 | 0.05 | 0.942 | Br 72% |
| 162 | 5.31 to 5.43 | 0.67 | 0.05 | 0.940 | Br 83% |
| 163 | 5.39 to 5.46 | 0.64 | 0.03 | 0.939 | Br 86% |
| 164 | 5.44 to 5.49 | 0.64 | 0.02 | 0.939 | Br 89% |
| 165 | 5.45 to 5.54 | 0.58 | 0.04 | 0.938 | Br 86% |
| 166 | 5.54 to 5.65 | 0.65 | 0.03 | 0.936 | Br 73% |
| 167 | 5.69 to 5.80 | 0.61 | 0.03 | 0.933 | Br 66% |
| 168 | 5.91 to 6.01 | 0.46 | 0.03 | 0.928 | Br 60% |
| 169 | 6.20 to 6.27 | 0.48 | 0.01 | 0.921 | Br 49% |
| 170 | 6.29 to 6.34 | 0.38 | 0.01 | 0.919 | Zn 50% |
| 171 | 6.53 to 6.60 | 0.67 | 0.02 | 0.913 | Zn 55% |
| 172 | 6.60 to 6.66 | 0.74 | 0.03 | 0.911 | Zn 55% |
| 173 | 6.65 to 6.78 | 0.79 | 0.05 | 0.910 | Zn 55% |
| 174 | 6.71 to 6.88 | 0.80 | 0.05 | 0.907 | Zn 53% |
| 175 | 7.05 to 7.12 | 0.67 | 0.02 | 0.900 | Zn 59% |
| 176 | 7.13 to 7.19 | 0.76 | 0.02 | 0.898 | Zn 60% |
| 177 | 7.17 to 7.23 | 0.70 | 0.02 | 0.896 | Zn 59% |
| 178 | 7.21 to 7.30 | 0.69 | 0.04 | 0.895 | Zn 60% |
| 179 | 7.27 to 7.37 | 0.72 | 0.03 | 0.893 | Zn 60% |
| 180 | 7.51 to 7.57 | 0.76 | 0.01 | 0.887 | Zn 62% |

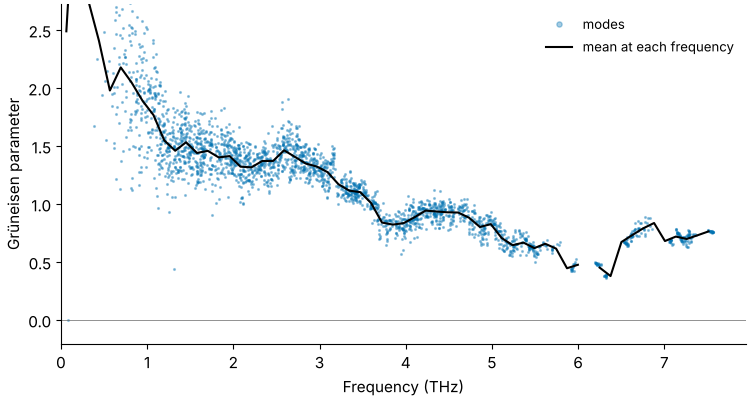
The volume Grüneisen parameters of 2,500 modes of F3 picked at random from the mesh, of which 14 lie outside the plot. A positive one softens as the crystal swells. Modes with a negative one hold 0.0% of the heat capacity at 300 K.

#### Expansion to first order

Warming at a fixed cell builds up a thermal pressure, positive in compression, whose slope with temperature is Σ c·γᵢ/V over the modes, where c is a mode's heat capacity. Letting the cell yield turns that into α = S·Σ c·γ/V. At 300 K, Cv = 2.9220 k per atom and V = 29.844 Å³ per atom, so Cv/V = 1.3518 MPa/K.

| Direction | γ, weighted by heat capacity | Thermal pressure's slope (MPa/K) | α (10⁻⁶/K) |
| --- | --- | --- | --- |
| xx | 1.112 | 1.504 | 20.38 |
| yy | 1.463 | 1.978 | 26.54 |
| zz | 1.110 | 1.501 | 16.64 |
| yz | 0.155 | 0.209 | 7.38 |
| xz | −0.018 | −0.024 | 9.98 |
| xy | 0.002 | 0.003 | −6.78 |

The first three add up to a volume coefficient of 63.6×10⁻⁶/K, and the shears are engineering strains. The tensor's principal values are 11.5, 23.7, 28.3×10⁻⁶/K. Zero-point motion alone swells the static cell by 0.40% in volume. The heat capacity at constant pressure adds T·V·α·C·α, which is 0.0709 k per atom at 300 K.

| T (K) | γ = αBV/Cv | α along a (10⁻⁶/K) | along b | along c | α volume | Volume over the static one (%) | Cp (J/(K mol of atoms)) |
| --- | --- | --- | --- | --- | --- | --- | --- |
| 30 | 1.492 | 9.27 | 11.06 | 7.86 | 26.01 | 0.437 | 7.812 |
| 40 | 1.410 | 11.97 | 14.31 | 10.98 | 34.29 | 0.467 | 10.914 |
| 50 | 1.352 | 13.96 | 16.81 | 13.36 | 40.61 | 0.504 | 13.488 |
| 75 | 1.269 | 16.92 | 20.82 | 17.08 | 50.50 | 0.620 | 17.905 |
| 100 | 1.229 | 18.35 | 22.99 | 19.01 | 55.63 | 0.753 | 20.412 |
| 125 | 1.208 | 19.11 | 24.24 | 20.11 | 58.51 | 0.896 | 21.898 |
| 150 | 1.195 | 19.56 | 25.01 | 20.77 | 60.24 | 1.045 | 22.837 |
| 200 | 1.182 | 20.03 | 25.86 | 21.49 | 62.12 | 1.351 | 23.915 |
| 250 | 1.175 | 20.26 | 26.28 | 21.85 | 63.05 | 1.664 | 24.506 |
| 300 | 1.171 | 20.38 | 26.51 | 22.05 | 63.56 | 1.981 | 24.885 |
| 350 | 1.169 | 20.46 | 26.66 | 22.18 | 63.88 | 2.300 | 25.158 |
| 400 | 1.168 | 20.51 | 26.76 | 22.26 | 64.09 | 2.620 | 25.373 |
| 450 | 1.167 | 20.54 | 26.82 | 22.31 | 64.23 | 2.940 | 25.553 |
| 500 | 1.166 | 20.57 | 26.87 | 22.35 | 64.34 | 3.262 | 25.712 |
| 600 | 1.165 | 20.60 | 26.94 | 22.41 | 64.47 | 3.906 | 25.991 |
| 700 | 1.165 | 20.62 | 26.97 | 22.44 | 64.56 | 4.551 | 26.241 |
| 800 | 1.164 | 20.63 | 27.00 | 22.46 | 64.61 | 5.197 | 26.475 |

Under 30 K the mesh is too coarse for the few modes that count. By 900 K the strain from warming has passed 1.7% in the mean or 3% in one direction, and a theory of first order gives no value.

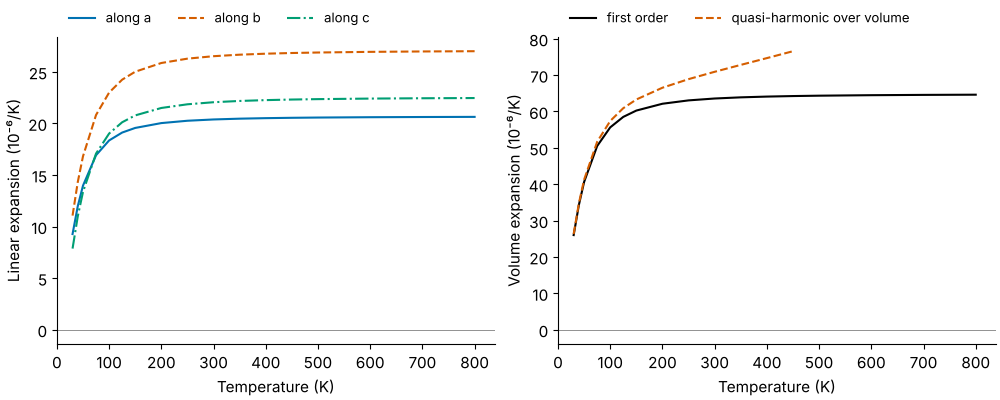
The coefficients of thermal expansion of F3, along the conventional cell's axes to first order (left) and of its volume (right). The first-order curves end before the strain from warming passes 1.7% in the mean or 3% in one direction. The quasi-harmonic curve ends where its least free energy leaves the volumes in the fit, or at 1,000 K.

#### The quasi-harmonic approximation over volume

At each of these volumes the cell's shape and the atoms were relaxed in the static potential, and the phonons were calculated again. Energies are in meV per atom, the static one being measured from the static minimum.

| Change (%) | Volume (Å³/atom) | Static energy | Static pressure (GPa) | Lowest mode (THz) | Mean (THz) | Phonons' free energy at 0 K | 300 K | 600 K | 900 K | In the fit |
| --- | --- | --- | --- | --- | --- | --- | --- | --- | --- | --- |
| −3.5 | 28.799 | 3.14 | 1.011 | 0.10 | 3.233 | 20.05 | −62.41 | −233.99 | −445.78 | yes |
| −2.0 | 29.247 | 0.98 | 0.543 | 0.10 | 3.183 | 19.74 | −63.76 | −236.63 | −449.73 | yes |
| −1.0 | 29.545 | 0.24 | 0.260 | 0.09 | 3.150 | 19.54 | −64.71 | −238.51 | −452.53 | yes |
| 0.0 | 29.844 | 0.00 | 0.000 | 0.09 | 3.119 | 19.35 | −65.64 | −240.34 | −455.27 | yes |
| 1.0 | 30.142 | 0.23 | −0.238 | 0.08 | 3.090 | 19.17 | −66.54 | −242.11 | −457.93 | yes |
| 2.0 | 30.441 | 0.88 | −0.456 | 0.08 | 3.061 | 18.99 | −67.43 | −243.87 | −460.56 | yes |
| 3.5 | 30.888 | 2.57 | −0.746 | 0.07 | 3.022 | 18.75 | −68.73 | −246.44 | −464.39 | yes |
| 5.0 | 31.336 | 5.00 | −0.993 | 0.01i | 2.986 | 18.52 | −69.95 | −248.84 | −467.98 | no |
| 7.0 | 31.933 | 9.23 | −1.267 | 0.12i | 2.945 | 18.27 | −71.41 | −251.71 | −472.28 | no |
| 9.5 | 32.679 | 15.78 | −1.530 | 0.17i | 2.900 | 17.99 | −73.16 | −255.18 | −477.46 | no |

Modes that are imaginary or under 0.1 THz are left out of the sums, and take their entropy with them. So the fit uses the longest run of volumes round the static one in which a real lowest mode keeps a third of its frequency, the share that is left out changes by under 0.05%, the cell relaxed, and the results lie on smooth curves.

The static energy is fitted by a third-order Birch–Murnaghan curve, which gives the calculated pressures within 0.01 GPa, and the phonons' free energy by a parabola, which misses it at 300 K by at most 0.036 meV per atom. Their sum F is least at the equilibrium volume. There B = V·∂²F/∂V², α = (∂s/∂V)/B with s the entropy, and Cp = Cv + T·V·B·α².

| T (K) | Volume (Å³/atom) | B (GPa) | α volume (10⁻⁶/K) | The same to first order | Cp (J/(K mol of atoms)) |
| --- | --- | --- | --- | --- | --- |
| 0 | 29.9643 | 24.5 | 0.0 | 0.0 | 0.000 |
| 50 | 29.9946 | 24.3 | 41.2 | 40.6 | 13.545 |
| 75 | 30.0301 | 24.0 | 51.7 | 50.5 | 17.956 |
| 100 | 30.0708 | 23.8 | 57.4 | 55.6 | 20.453 |
| 125 | 30.1157 | 23.5 | 60.9 | 58.5 | 21.931 |
| 150 | 30.1622 | 23.2 | 63.3 | 60.2 | 22.864 |
| 200 | 30.2604 | 22.7 | 66.5 | 62.1 | 23.936 |
| 250 | 30.3633 | 22.2 | 68.9 | 63.0 | 24.528 |
| 300 | 30.4698 | 21.6 | 70.9 | 63.6 | 24.914 |
| 350 | 30.5795 | 21.1 | 72.8 | 63.9 | 25.200 |
| 400 | 30.6923 | 20.5 | 74.7 | 64.1 | 25.435 |
| 450 | 30.8088 | 20.0 | 76.6 | 64.2 | 25.641 |

By 500 K the least free energy has left the volumes in the fit, and no value is given.

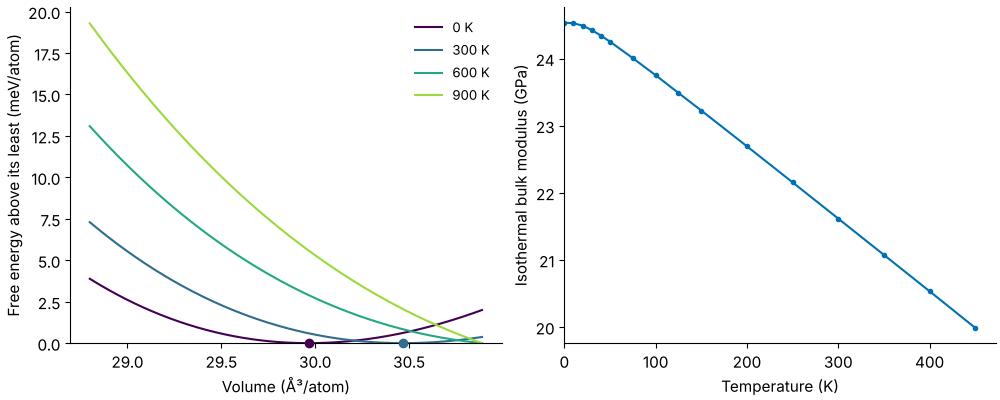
The fitted quasi-harmonic free energy of F3 against volume, each curve measured from its own lowest value, with a dot on each minimum that lies inside the range (left). The bulk modulus is the curvature at the minimum (right).

#### Error bars

The first-order calculation was repeated with a supercell of 120 atoms, a mesh of 6×6×4 and strains of ±1.0%. Its lowest mode is 0.11 THz. At 300 K the two runs give the following.

| Run | α along a (10⁻⁶/K) | along b | along c | α volume | γ = αBV/Cv | Static B (GPa) | Cp (J/(K mol of atoms)) | Entropy (J/(K mol of atoms)) |
| --- | --- | --- | --- | --- | --- | --- | --- | --- |
| Main | 20.38 | 26.51 | 22.05 | 63.56 | 1.17 | 24.91 | 24.88 | 46.71 |
| Repeated | 20.43 | 25.98 | 22.84 | 63.65 | 1.17 | 24.93 | 24.89 | 46.77 |

The fit over volume was repeated without an outer volume.

| Fit | B (GPa) | α volume (10⁻⁶/K) |
| --- | --- | --- |
| All volumes | 21.61 | 70.91 |
| Without the smallest | 22.12 | 68.54 |

| Value | Source | Arithmetic | Change |
| --- | --- | --- | --- |
| Volume expansion, first order (10⁻⁶/K) | supercell, mesh and strain | 63.65 − 63.56 | 0.09 |
| Volume expansion, first order (10⁻⁶/K) | the two theories | 70.91 − 63.56 | 7.35 |
| Volume expansion, quasi-harmonic over volume (10⁻⁶/K) | the two theories | 63.56 − 70.91 | −7.35 |
| Volume expansion, quasi-harmonic over volume (10⁻⁶/K) | the fit's range | 68.54 − 70.91 | −2.37 |
| Grüneisen parameter, αBV/Cv | supercell, mesh and strain | 1.17 − 1.17 | 0.00 |
| Grüneisen parameter, αBV/Cv | the two theories | 7.35 × 0.0184, which is BV/Cv in 10⁶ K | 0.14 |
| Cp (J/(K mol of atoms)) | supercell, mesh and strain | 24.89 − 24.88 | 0.01 |
| Cp (J/(K mol of atoms)) | the expansion's bar | 2 × 7.35/63.56 × 0.59, which is Cp − Cv | 0.14 |
| Vibrational entropy (J/(K mol of atoms)) | supercell, mesh and strain | 46.77 − 46.71 | 0.06 |
| Static bulk modulus (GPa) | supercell, mesh and strain | 24.93 − 24.91 | 0.02 |
| Bulk modulus, quasi-harmonic over volume (GPa) | the fit's range | 22.12 − 21.61 | 0.51 |

A value's bar is the root of the sum of the squares of its changes, and at least one in the last place that is printed.

### The polymorph's values

| At 300 K | Value | Error bar | The bar covers |
| --- | --- | --- | --- |
| Volume expansion, first order (10⁻⁶/K) | 63.6 | ±7.4 | supercell, mesh and strain; the two theories |
| Volume expansion, quasi-harmonic over volume (10⁻⁶/K) | 70.9 | ±7.7 | the two theories; the fit's range |
| Grüneisen parameter, αBV/Cv | 1.17 | ±0.14 | supercell, mesh and strain; the two theories |
| Cp (J/(K mol of atoms)) | 24.88 | ±0.14 | supercell, mesh and strain; the expansion's bar |
| Vibrational entropy (J/(K mol of atoms)) | 46.71 | ±0.06 | supercell, mesh and strain |
| Static bulk modulus (GPa) | 24.9 | ±0.1 | supercell, mesh and strain |
| Bulk modulus, quasi-harmonic over volume (GPa) | 21.6 | ±0.5 | the fit's range |
| Cp (J/(g K)) | 0.256 | ±0.001 | supercell, mesh and strain; the expansion's bar |
| Debye temperature of the hot limit, from the mean square frequency (K) | 220 | not calculated | nothing |

The linear expansion of F3 at 300 K, to first order and in 10⁻⁶/K, is:

| Run | Along a | Along b | Along c | Least principal value | Middle | Greatest |
| --- | --- | --- | --- | --- | --- | --- |
| Main | 20.4 | 26.5 | 22.1 | 11.5 | 23.7 | 28.3 |
| Repeated with other settings | 20.4 | 26.0 | 22.8 | 11.7 | 24.4 | 27.6 |

As a test, six supercells were drawn from the harmonic phonons' own distribution of displacements, with zero-point motion. This is the rms force that the harmonic constants miss in them, as a share of the whole, at the first of 100, 300 and 600 K where it passes 40%. A large share need not shift an element's mean frequency much.

| T (K) | All atoms of F3 | Zn | Br | La | Ce | Pb |
| --- | --- | --- | --- | --- | --- | --- |
| 600 | 44% | 53% | 43% | 36% | 43% | 46% |

No bar covers anharmonicity beyond the quasi-harmonic level or the functional's error. The potential has no spins, so magnetic order, its heat capacity and its coupling to the lattice are left out. In F3 44% of the rms force at 600 K isn't harmonic, so its values at that temperature and above are rough. No separate long-range electric term is added to the phonons, so the splitting of longitudinal from transverse optical modes is missing at Γ and rough near it. Values above room temperature assume that the phase survives.

## Thermal conductivity of the lattice of polymorph F3

The phonons here are calculated in the learned interatomic potential that was used for the structure search.

Phonons carry heat in two ways. Each mode travels as a particle until it is scattered, which gives κ = Σ c·v·v·τ/V from its heat capacity c, group velocity v and lifetime τ. Where branches lie closer together than their widths, heat also passes between them like a wave. That second part, the coherence, comes from the terms of the Green–Kubo formula that join two different branches at one wave vector, each weighted by a Lorentzian of their difference in frequency with the sum of their widths. It is negligible in simple crystals, but its share grows with temperature, and it can dominate in large or soft cells. Both need the modes' widths, and so the cubic part of the energy.

Polymorph F3's values are those of ordering F3-1 (P1, 60 atoms) alone. It stands for 99% of the weight at 300 K, which is its own and that of any other orderings that weren't calculated and are assigned to it. It is periodic, so disorder among the sites isn't included.

### Polymorph F3

The structure (60 atoms in the primitive cell) is at rest in the potential, and its harmonic constants come from a supercell of 300 atoms.

#### How anharmonic it is

Six supercells were drawn at each temperature from the harmonic phonons' own distribution of displacements, with zero-point motion and without modes under 0.3 THz. The measure is the rms of the force that the harmonic constants miss, over the rms of the whole force. Perturbation theory is taken here to be rough where that passes 0.4.

| T (K) | All atoms | Zn | Br | La | Ce | Pb |
| --- | --- | --- | --- | --- | --- | --- |
| 100 | 0.197 | 0.251 | 0.187 | 0.161 | 0.165 | 0.217 |
| 300 | 0.331 | 0.369 | 0.318 | 0.307 | 0.361 | 0.359 |
| 600 | 0.442 | 0.527 | 0.430 | 0.359 | 0.434 | 0.456 |

#### Third-order force constants

Each atom of the primitive cell was moved by ±0.03 Å along each axis, together with each atom within 6.64 Å of it, in a supercell of 120 atoms. That took 87,696 supercells. From the force F on a third atom, Φ = −[F(+,+) − F(+,−) − F(−,+) + F(−,−)]/(4h²), where h is the step. The constants were kept for the 49,092 ordered sets of three atoms, the first in the primitive cell, that all lie within that range of one another. They should not depend on the order of the three, and averaging over the orders changed them by 1.15%. They should also sum to zero over any one atom, since moving the whole crystal costs nothing. The cut-off breaks that rule slightly, and restoring it changed them by 1.45%.

#### Widths

A mode decays into two others, or merges with one, at a rate given by the golden rule, and its width is that rate over 2π. The sum runs over a mesh of 60 wave vectors, of which 31 are distinct, with tetrahedra for the conservation of energy. Natural isotopes add a width that doesn't depend on temperature. Widths here are full widths in THz, and a lifetime is τ = 1/(2π × width). These are the optical modes at Γ. The rule fails for a mode that is wider than its frequency, and overstates the isotopes' width in a flat branch. No separate long-range electric term is added to the phonons, so the splitting of longitudinal from transverse optical modes is missing at Γ and rough near it.

| Mode | THz | Width at 100 K | 300 K | 600 K | From isotopes | Lifetime at 300 K (ps) |
| --- | --- | --- | --- | --- | --- | --- |
| 4 | 0.62 | 0.0182 | 0.0573 | 0.1151 | 0.0000 | 2.78 |
| 5 | 0.63 | 0.0161 | 0.0510 | 0.1027 | 0.0000 | 3.12 |
| 6 | 0.84 | 0.0190 | 0.0611 | 0.1231 | 0.0000 | 2.60 |
| 7 | 0.85 | 0.0166 | 0.0531 | 0.1069 | 0.0000 | 3.00 |
| 8 | 0.90 | 0.0225 | 0.0717 | 0.1442 | 0.0001 | 2.22 |
| 9 | 0.91 | 0.0193 | 0.0616 | 0.1240 | 0.0000 | 2.58 |
| 10 | 0.92 | 0.0247 | 0.0782 | 0.1572 | 0.0000 | 2.03 |
| 11 | 0.96 | 0.0248 | 0.0798 | 0.1607 | 0.0001 | 1.99 |
| 12 | 1.00 | 0.0168 | 0.0540 | 0.1087 | 0.0001 | 2.95 |
| 13 | 1.01 | 0.0136 | 0.0441 | 0.0889 | 0.0001 | 3.60 |
| 14 | 1.05 | 0.0278 | 0.0883 | 0.1776 | 0.0001 | 1.80 |
| 15 | 1.05 | 0.0243 | 0.0777 | 0.1564 | 0.0001 | 2.05 |
| 16 | 1.09 | 0.0258 | 0.0823 | 0.1657 | 0.0001 | 1.93 |
| 17 | 1.12 | 0.0175 | 0.0556 | 0.1119 | 0.0002 | 2.85 |
| 18 | 1.13 | 0.0187 | 0.0592 | 0.1191 | 0.0000 | 2.69 |
| 19 | 1.14 | 0.0193 | 0.0612 | 0.1230 | 0.0001 | 2.60 |
| 20 | 1.17 | 0.0253 | 0.0802 | 0.1613 | 0.0002 | 1.98 |
| 21 | 1.18 | 0.0130 | 0.0422 | 0.0850 | 0.0001 | 3.76 |
| 22 | 1.23 | 0.0243 | 0.0773 | 0.1554 | 0.0001 | 2.06 |
| 23 | 1.27 | 0.0158 | 0.0511 | 0.1030 | 0.0001 | 3.11 |
| 24 | 1.28 | 0.0178 | 0.0569 | 0.1145 | 0.0001 | 2.79 |
| 25 | 1.30 | 0.0160 | 0.0522 | 0.1053 | 0.0002 | 3.04 |
| 26 | 1.31 | 0.0188 | 0.0622 | 0.1257 | 0.0003 | 2.55 |
| 27 | 1.32 | 0.0266 | 0.0851 | 0.1713 | 0.0002 | 1.87 |
| 28 | 1.35 | 0.0185 | 0.0597 | 0.1204 | 0.0002 | 2.66 |
| 29 | 1.37 | 0.0203 | 0.0656 | 0.1321 | 0.0002 | 2.42 |
| 30 | 1.39 | 0.0193 | 0.0620 | 0.1250 | 0.0002 | 2.56 |
| 31 | 1.43 | 0.0224 | 0.0716 | 0.1441 | 0.0002 | 2.22 |
| 32 | 1.46 | 0.0200 | 0.0643 | 0.1295 | 0.0003 | 2.46 |
| 33 | 1.47 | 0.0183 | 0.0586 | 0.1179 | 0.0002 | 2.71 |
| 34 | 1.49 | 0.0185 | 0.0595 | 0.1199 | 0.0005 | 2.65 |
| 35 | 1.51 | 0.0232 | 0.0747 | 0.1506 | 0.0003 | 2.12 |
| 36 | 1.51 | 0.0249 | 0.0785 | 0.1579 | 0.0003 | 2.02 |
| 37 | 1.53 | 0.0176 | 0.0567 | 0.1143 | 0.0004 | 2.79 |
| 38 | 1.54 | 0.0222 | 0.0713 | 0.1437 | 0.0003 | 2.22 |
| 39 | 1.57 | 0.0223 | 0.0715 | 0.1439 | 0.0004 | 2.21 |
| 40 | 1.59 | 0.0179 | 0.0574 | 0.1156 | 0.0007 | 2.74 |
| 41 | 1.61 | 0.0218 | 0.0696 | 0.1401 | 0.0003 | 2.28 |
| 42 | 1.63 | 0.0244 | 0.0772 | 0.1553 | 0.0002 | 2.05 |
| 43 | 1.66 | 0.0268 | 0.0844 | 0.1697 | 0.0003 | 1.88 |
| 44 | 1.69 | 0.0285 | 0.0903 | 0.1817 | 0.0004 | 1.76 |
| 45 | 1.70 | 0.0265 | 0.0839 | 0.1688 | 0.0003 | 1.89 |
| 46 | 1.73 | 0.0233 | 0.0751 | 0.1514 | 0.0004 | 2.11 |
| 47 | 1.75 | 0.0287 | 0.0915 | 0.1843 | 0.0003 | 1.73 |
| 48 | 1.76 | 0.0262 | 0.0841 | 0.1693 | 0.0008 | 1.88 |
| 49 | 1.79 | 0.0252 | 0.0805 | 0.1621 | 0.0006 | 1.96 |
| 50 | 1.80 | 0.0250 | 0.0798 | 0.1608 | 0.0001 | 1.99 |
| 51 | 1.82 | 0.0315 | 0.0996 | 0.2003 | 0.0003 | 1.59 |
| 52 | 1.84 | 0.0298 | 0.0944 | 0.1899 | 0.0008 | 1.67 |
| 53 | 1.87 | 0.0365 | 0.1139 | 0.2287 | 0.0004 | 1.39 |
| 54 | 1.89 | 0.0311 | 0.0980 | 0.1971 | 0.0002 | 1.62 |
| 55 | 1.91 | 0.0388 | 0.1212 | 0.2434 | 0.0003 | 1.31 |
| 56 | 1.94 | 0.0295 | 0.0935 | 0.1880 | 0.0004 | 1.70 |
| 57 | 1.96 | 0.0273 | 0.0865 | 0.1739 | 0.0005 | 1.83 |
| 58 | 1.98 | 0.0263 | 0.0839 | 0.1690 | 0.0005 | 1.88 |
| 59 | 2.00 | 0.0433 | 0.1366 | 0.2747 | 0.0003 | 1.16 |
| 60 | 2.03 | 0.0354 | 0.1125 | 0.2264 | 0.0005 | 1.41 |
| 61 | 2.05 | 0.0316 | 0.1007 | 0.2028 | 0.0006 | 1.57 |
| 62 | 2.08 | 0.0456 | 0.1422 | 0.2856 | 0.0009 | 1.11 |
| 63 | 2.12 | 0.0341 | 0.1080 | 0.2172 | 0.0016 | 1.45 |
| 64 | 2.14 | 0.0365 | 0.1155 | 0.2324 | 0.0008 | 1.37 |
| 65 | 2.17 | 0.0324 | 0.1022 | 0.2055 | 0.0014 | 1.54 |
| 66 | 2.18 | 0.0393 | 0.1249 | 0.2513 | 0.0005 | 1.27 |
| 67 | 2.20 | 0.0415 | 0.1310 | 0.2635 | 0.0007 | 1.21 |
| 68 | 2.30 | 0.0407 | 0.1268 | 0.2546 | 0.0006 | 1.25 |
| 69 | 2.31 | 0.0402 | 0.1252 | 0.2513 | 0.0005 | 1.27 |
| 70 | 2.33 | 0.0377 | 0.1186 | 0.2385 | 0.0006 | 1.34 |
| 71 | 2.36 | 0.0364 | 0.1130 | 0.2268 | 0.0007 | 1.40 |
| 72 | 2.39 | 0.0345 | 0.1080 | 0.2170 | 0.0003 | 1.47 |
| 73 | 2.43 | 0.0420 | 0.1310 | 0.2632 | 0.0004 | 1.21 |
| 74 | 2.46 | 0.0393 | 0.1221 | 0.2451 | 0.0006 | 1.30 |
| 75 | 2.47 | 0.0440 | 0.1375 | 0.2762 | 0.0006 | 1.15 |
| 76 | 2.49 | 0.0453 | 0.1401 | 0.2811 | 0.0009 | 1.13 |
| 77 | 2.51 | 0.0400 | 0.1239 | 0.2486 | 0.0015 | 1.27 |
| 78 | 2.53 | 0.0441 | 0.1365 | 0.2740 | 0.0007 | 1.16 |
| 79 | 2.55 | 0.0449 | 0.1385 | 0.2779 | 0.0010 | 1.14 |
| 80 | 2.57 | 0.0472 | 0.1464 | 0.2938 | 0.0010 | 1.08 |
| 81 | 2.60 | 0.0483 | 0.1502 | 0.3016 | 0.0011 | 1.05 |
| 82 | 2.60 | 0.0507 | 0.1571 | 0.3153 | 0.0005 | 1.01 |
| 83 | 2.65 | 0.0480 | 0.1487 | 0.2984 | 0.0016 | 1.06 |
| 84 | 2.67 | 0.0443 | 0.1380 | 0.2772 | 0.0018 | 1.14 |
| 85 | 2.69 | 0.0486 | 0.1516 | 0.3044 | 0.0014 | 1.04 |
| 86 | 2.72 | 0.0448 | 0.1380 | 0.2768 | 0.0007 | 1.15 |
| 87 | 2.73 | 0.0424 | 0.1309 | 0.2626 | 0.0019 | 1.20 |
| 88 | 2.74 | 0.0475 | 0.1468 | 0.2946 | 0.0016 | 1.07 |
| 89 | 2.79 | 0.0454 | 0.1411 | 0.2833 | 0.0017 | 1.11 |
| 90 | 2.80 | 0.0566 | 0.1758 | 0.3530 | 0.0013 | 0.899 |
| 91 | 2.81 | 0.0491 | 0.1521 | 0.3053 | 0.0012 | 1.04 |
| 92 | 2.85 | 0.0541 | 0.1659 | 0.3327 | 0.0009 | 0.954 |
| 93 | 2.89 | 0.0533 | 0.1625 | 0.3256 | 0.0020 | 0.968 |
| 94 | 2.94 | 0.0566 | 0.1748 | 0.3508 | 0.0019 | 0.901 |
| 95 | 2.96 | 0.0568 | 0.1745 | 0.3500 | 0.0009 | 0.907 |
| 96 | 2.97 | 0.0552 | 0.1701 | 0.3412 | 0.0023 | 0.923 |
| 97 | 3.03 | 0.0520 | 0.1588 | 0.3182 | 0.0015 | 0.993 |
| 98 | 3.06 | 0.0510 | 0.1561 | 0.3129 | 0.0004 | 1.02 |
| 99 | 3.07 | 0.0576 | 0.1756 | 0.3518 | 0.0020 | 0.897 |
| 100 | 3.09 | 0.0590 | 0.1789 | 0.3583 | 0.0007 | 0.886 |
| 101 | 3.12 | 0.0533 | 0.1625 | 0.3255 | 0.0008 | 0.975 |
| 102 | 3.15 | 0.0540 | 0.1637 | 0.3279 | 0.0013 | 0.965 |
| 103 | 3.20 | 0.0628 | 0.1913 | 0.3833 | 0.0003 | 0.831 |
| 104 | 3.24 | 0.0505 | 0.1551 | 0.3110 | 0.0019 | 1.01 |
| 105 | 3.31 | 0.0515 | 0.1580 | 0.3170 | 0.0025 | 0.991 |
| 106 | 3.33 | 0.0607 | 0.1859 | 0.3727 | 0.0023 | 0.846 |
| 107 | 3.36 | 0.0501 | 0.1533 | 0.3073 | 0.0008 | 1.03 |
| 108 | 3.38 | 0.0526 | 0.1609 | 0.3226 | 0.0013 | 0.981 |
| 109 | 3.41 | 0.0549 | 0.1668 | 0.3343 | 0.0018 | 0.944 |
| 110 | 3.43 | 0.0583 | 0.1765 | 0.3535 | 0.0019 | 0.892 |
| 111 | 3.44 | 0.0515 | 0.1561 | 0.3127 | 0.0026 | 1.00 |
| 112 | 3.45 | 0.0496 | 0.1517 | 0.3040 | 0.0020 | 1.04 |
| 113 | 3.46 | 0.0649 | 0.1980 | 0.3969 | 0.0020 | 0.796 |
| 114 | 3.50 | 0.0487 | 0.1474 | 0.2953 | 0.0010 | 1.07 |
| 115 | 3.60 | 0.0643 | 0.1940 | 0.3884 | 0.0022 | 0.811 |
| 116 | 3.65 | 0.0583 | 0.1760 | 0.3524 | 0.0036 | 0.886 |
| 117 | 3.68 | 0.0596 | 0.1797 | 0.3596 | 0.0016 | 0.878 |
| 118 | 3.71 | 0.0862 | 0.2597 | 0.5199 | 0.0062 | 0.599 |
| 119 | 3.77 | 0.0569 | 0.1704 | 0.3408 | 0.0015 | 0.926 |
| 120 | 3.78 | 0.0664 | 0.1986 | 0.3973 | 0.0016 | 0.795 |
| 121 | 3.82 | 0.0599 | 0.1787 | 0.3573 | 0.0021 | 0.880 |
| 122 | 3.91 | 0.0663 | 0.1973 | 0.3945 | 0.0019 | 0.799 |
| 123 | 3.92 | 0.0592 | 0.1765 | 0.3529 | 0.0039 | 0.882 |
| 124 | 3.95 | 0.0512 | 0.1521 | 0.3040 | 0.0021 | 1.03 |
| 125 | 3.98 | 0.0675 | 0.1989 | 0.3972 | 0.0016 | 0.794 |
| 126 | 4.00 | 0.0562 | 0.1653 | 0.3300 | 0.0013 | 0.956 |
| 127 | 4.01 | 0.0601 | 0.1768 | 0.3531 | 0.0020 | 0.890 |
| 128 | 4.03 | 0.0523 | 0.1540 | 0.3075 | 0.0011 | 1.03 |
| 129 | 4.07 | 0.0558 | 0.1646 | 0.3288 | 0.0020 | 0.955 |
| 130 | 4.10 | 0.0628 | 0.1835 | 0.3661 | 0.0017 | 0.860 |
| 131 | 4.11 | 0.0594 | 0.1741 | 0.3476 | 0.0017 | 0.905 |
| 132 | 4.21 | 0.0619 | 0.1802 | 0.3595 | 0.0015 | 0.876 |
| 133 | 4.21 | 0.0637 | 0.1844 | 0.3676 | 0.0018 | 0.855 |
| 134 | 4.24 | 0.0610 | 0.1784 | 0.3561 | 0.0014 | 0.885 |
| 135 | 4.27 | 0.0652 | 0.1887 | 0.3762 | 0.0016 | 0.836 |
| 136 | 4.31 | 0.0711 | 0.2058 | 0.4102 | 0.0018 | 0.767 |
| 137 | 4.33 | 0.0567 | 0.1674 | 0.3344 | 0.0037 | 0.930 |
| 138 | 4.35 | 0.0621 | 0.1808 | 0.3607 | 0.0019 | 0.871 |
| 139 | 4.35 | 0.0714 | 0.2080 | 0.4150 | 0.0039 | 0.751 |
| 140 | 4.40 | 0.0726 | 0.2143 | 0.4282 | 0.0029 | 0.733 |
| 141 | 4.44 | 0.0730 | 0.2168 | 0.4335 | 0.0057 | 0.715 |
| 142 | 4.51 | 0.0626 | 0.1806 | 0.3599 | 0.0014 | 0.875 |
| 143 | 4.53 | 0.0629 | 0.1835 | 0.3662 | 0.0043 | 0.847 |
| 144 | 4.57 | 0.0640 | 0.1869 | 0.3731 | 0.0017 | 0.843 |
| 145 | 4.62 | 0.0607 | 0.1760 | 0.3510 | 0.0016 | 0.896 |
| 146 | 4.64 | 0.0574 | 0.1655 | 0.3297 | 0.0017 | 0.952 |
| 147 | 4.65 | 0.0751 | 0.2168 | 0.4321 | 0.0025 | 0.726 |
| 148 | 4.71 | 0.0514 | 0.1463 | 0.2911 | 0.0041 | 1.06 |
| 149 | 4.76 | 0.0598 | 0.1705 | 0.3395 | 0.0026 | 0.919 |
| 150 | 4.78 | 0.0625 | 0.1787 | 0.3557 | 0.0013 | 0.884 |
| 151 | 4.81 | 0.0655 | 0.1876 | 0.3736 | 0.0025 | 0.837 |
| 152 | 4.86 | 0.0668 | 0.1870 | 0.3714 | 0.0031 | 0.837 |
| 153 | 4.90 | 0.0629 | 0.1826 | 0.3642 | 0.0040 | 0.853 |
| 154 | 4.91 | 0.0636 | 0.1815 | 0.3614 | 0.0027 | 0.864 |
| 155 | 4.97 | 0.0651 | 0.1825 | 0.3626 | 0.0061 | 0.844 |
| 156 | 4.98 | 0.0593 | 0.1666 | 0.3310 | 0.0043 | 0.932 |
| 157 | 4.99 | 0.0599 | 0.1675 | 0.3327 | 0.0038 | 0.929 |
| 158 | 5.11 | 0.0690 | 0.2027 | 0.4048 | 0.0023 | 0.777 |
| 159 | 5.14 | 0.0669 | 0.1941 | 0.3870 | 0.0058 | 0.796 |
| 160 | 5.20 | 0.0727 | 0.2088 | 0.4161 | 0.0029 | 0.752 |
| 161 | 5.25 | 0.0813 | 0.2339 | 0.4661 | 0.0020 | 0.675 |
| 162 | 5.37 | 0.0750 | 0.2143 | 0.4267 | 0.0050 | 0.726 |
| 163 | 5.40 | 0.0667 | 0.1906 | 0.3795 | 0.0069 | 0.806 |
| 164 | 5.46 | 0.0630 | 0.1798 | 0.3581 | 0.0169 | 0.809 |
| 165 | 5.47 | 0.0685 | 0.1947 | 0.3874 | 0.0135 | 0.764 |
| 166 | 5.55 | 0.0659 | 0.1840 | 0.3653 | 0.0153 | 0.799 |
| 167 | 5.69 | 0.0605 | 0.1757 | 0.3505 | 0.0000 | 0.906 |
| 168 | 5.91 | 0.0619 | 0.1761 | 0.3505 | 0.0000 | 0.904 |
| 169 | 6.20 | 0.1349 | 0.4006 | 0.8011 | 0.0000 | 0.397 |
| 170 | 6.30 | 0.1077 | 0.3126 | 0.6234 | 0.0571 | 0.431 |
| 171 | 6.53 | 0.0755 | 0.2084 | 0.4133 | 0.0126 | 0.720 |
| 172 | 6.66 | 0.1036 | 0.2902 | 0.5764 | 0.0038 | 0.541 |
| 173 | 6.69 | 0.0889 | 0.2464 | 0.4889 | 0.0578 | 0.523 |
| 174 | 6.70 | 0.0893 | 0.2445 | 0.4843 | 0.0504 | 0.540 |
| 175 | 7.05 | 0.0799 | 0.2140 | 0.4229 | 0.0000 | 0.744 |
| 176 | 7.13 | 0.0619 | 0.1653 | 0.3265 | 0.0233 | 0.844 |
| 177 | 7.18 | 0.0667 | 0.1782 | 0.3520 | 0.0879 | 0.598 |
| 178 | 7.23 | 0.0747 | 0.2007 | 0.3965 | 0.0464 | 0.644 |
| 179 | 7.29 | 0.0769 | 0.2048 | 0.4042 | 0.0836 | 0.552 |
| 180 | 7.51 | 0.1213 | 0.3195 | 0.6299 | 0.1110 | 0.370 |

Over the whole mesh at 300 K, with the branches numbered by frequency and the means weighted by heat capacity:

| Branch | Mean THz | Heat capacity (kJ/(m³ K)) | Mean speed (km/s) | Mean width (THz) | Particle conductivity (mW/(m K)) |
| --- | --- | --- | --- | --- | --- |
| 1 | 0.46 | 7.6 | 1.018 | 0.0416 | 25.8 |
| 2 | 0.53 | 7.6 | 1.014 | 0.0443 | 30.1 |
| 3 | 0.60 | 7.6 | 0.887 | 0.0450 | 12.5 |
| 4 | 0.67 | 7.7 | 0.924 | 0.0462 | 16.0 |
| 5 | 0.74 | 7.7 | 0.560 | 0.0507 | 5.1 |
| 6 | 0.80 | 7.7 | 0.640 | 0.0519 | 9.2 |
| 7 | 0.84 | 7.7 | 0.433 | 0.0570 | 1.8 |
| 8 | 0.88 | 7.7 | 0.286 | 0.0585 | 0.8 |
| 9 | 0.91 | 7.7 | 0.261 | 0.0597 | 0.7 |
| 10 | 0.93 | 7.7 | 0.258 | 0.0565 | 0.6 |
| 11 | 0.97 | 7.7 | 0.267 | 0.0575 | 0.8 |
| 12 | 1.00 | 7.7 | 0.207 | 0.0639 | 0.4 |
| 13 | 1.02 | 7.7 | 0.196 | 0.0630 | 0.4 |
| 14 | 1.05 | 7.7 | 0.234 | 0.0627 | 0.5 |
| 15 | 1.07 | 7.7 | 0.210 | 0.0609 | 0.4 |
| 16 | 1.09 | 7.7 | 0.169 | 0.0640 | 0.2 |
| 17 | 1.12 | 7.7 | 0.167 | 0.0608 | 0.2 |
| 18 | 1.14 | 7.7 | 0.147 | 0.0585 | 0.2 |
| 19 | 1.16 | 7.7 | 0.180 | 0.0593 | 0.3 |
| 20 | 1.19 | 7.7 | 0.221 | 0.0588 | 0.6 |
| 21 | 1.21 | 7.7 | 0.180 | 0.0565 | 0.3 |
| 22 | 1.23 | 7.7 | 0.177 | 0.0593 | 0.3 |
| 23 | 1.25 | 7.7 | 0.172 | 0.0594 | 0.3 |
| 24 | 1.27 | 7.7 | 0.174 | 0.0623 | 0.2 |
| 25 | 1.30 | 7.7 | 0.185 | 0.0625 | 0.3 |
| 26 | 1.32 | 7.7 | 0.125 | 0.0653 | 0.1 |
| 27 | 1.34 | 7.7 | 0.163 | 0.0660 | 0.2 |
| 28 | 1.36 | 7.7 | 0.188 | 0.0674 | 0.3 |
| 29 | 1.38 | 7.7 | 0.186 | 0.0667 | 0.3 |
| 30 | 1.41 | 7.7 | 0.166 | 0.0654 | 0.2 |
| 31 | 1.43 | 7.7 | 0.151 | 0.0701 | 0.2 |
| 32 | 1.44 | 7.7 | 0.145 | 0.0698 | 0.2 |
| 33 | 1.46 | 7.7 | 0.156 | 0.0678 | 0.2 |
| 34 | 1.48 | 7.7 | 0.149 | 0.0685 | 0.2 |
| 35 | 1.50 | 7.7 | 0.138 | 0.0674 | 0.1 |
| 36 | 1.52 | 7.7 | 0.134 | 0.0682 | 0.1 |
| 37 | 1.54 | 7.7 | 0.146 | 0.0698 | 0.1 |
| 38 | 1.55 | 7.7 | 0.132 | 0.0699 | 0.1 |
| 39 | 1.57 | 7.7 | 0.122 | 0.0735 | 0.1 |
| 40 | 1.59 | 7.7 | 0.122 | 0.0742 | 0.1 |
| 41 | 1.61 | 7.7 | 0.133 | 0.0722 | 0.1 |
| 42 | 1.63 | 7.7 | 0.118 | 0.0784 | 0.1 |
| 43 | 1.65 | 7.7 | 0.180 | 0.0784 | 0.2 |
| 44 | 1.67 | 7.7 | 0.180 | 0.0811 | 0.2 |
| 45 | 1.70 | 7.7 | 0.155 | 0.0819 | 0.1 |
| 46 | 1.72 | 7.7 | 0.138 | 0.0859 | 0.1 |
| 47 | 1.74 | 7.7 | 0.134 | 0.0915 | 0.1 |
| 48 | 1.76 | 7.7 | 0.130 | 0.0914 | 0.1 |
| 49 | 1.79 | 7.7 | 0.134 | 0.0988 | 0.1 |
| 50 | 1.82 | 7.7 | 0.162 | 0.0936 | 0.1 |
| 51 | 1.84 | 7.7 | 0.145 | 0.0969 | 0.1 |
| 52 | 1.87 | 7.7 | 0.154 | 0.1018 | 0.1 |
| 53 | 1.89 | 7.7 | 0.146 | 0.1045 | 0.1 |
| 54 | 1.92 | 7.7 | 0.177 | 0.1038 | 0.2 |
| 55 | 1.94 | 7.6 | 0.136 | 0.1034 | 0.1 |
| 56 | 1.96 | 7.6 | 0.138 | 0.1006 | 0.1 |
| 57 | 1.99 | 7.6 | 0.136 | 0.1036 | 0.1 |
| 58 | 2.01 | 7.6 | 0.132 | 0.1052 | 0.1 |
| 59 | 2.03 | 7.6 | 0.131 | 0.1098 | 0.1 |
| 60 | 2.05 | 7.6 | 0.147 | 0.1126 | 0.1 |
| 61 | 2.07 | 7.6 | 0.128 | 0.1144 | 0.1 |
| 62 | 2.10 | 7.6 | 0.134 | 0.1261 | 0.1 |
| 63 | 2.12 | 7.6 | 0.128 | 0.1206 | 0.1 |
| 64 | 2.15 | 7.6 | 0.140 | 0.1173 | 0.1 |
| 65 | 2.17 | 7.6 | 0.107 | 0.1195 | 0.0 |
| 66 | 2.19 | 7.6 | 0.142 | 0.1203 | 0.1 |
| 67 | 2.23 | 7.6 | 0.133 | 0.1219 | 0.1 |
| 68 | 2.26 | 7.6 | 0.150 | 0.1210 | 0.1 |
| 69 | 2.29 | 7.6 | 0.176 | 0.1185 | 0.1 |
| 70 | 2.32 | 7.6 | 0.171 | 0.1139 | 0.1 |
| 71 | 2.34 | 7.6 | 0.153 | 0.1175 | 0.1 |
| 72 | 2.37 | 7.6 | 0.115 | 0.1238 | 0.1 |
| 73 | 2.39 | 7.6 | 0.179 | 0.1242 | 0.1 |
| 74 | 2.42 | 7.6 | 0.140 | 0.1289 | 0.1 |
| 75 | 2.45 | 7.6 | 0.150 | 0.1318 | 0.1 |
| 76 | 2.48 | 7.6 | 0.190 | 0.1359 | 0.1 |
| 77 | 2.50 | 7.6 | 0.149 | 0.1360 | 0.1 |
| 78 | 2.53 | 7.6 | 0.156 | 0.1422 | 0.1 |
| 79 | 2.55 | 7.6 | 0.150 | 0.1428 | 0.1 |
| 80 | 2.57 | 7.6 | 0.133 | 0.1410 | 0.1 |
| 81 | 2.59 | 7.6 | 0.115 | 0.1418 | 0.1 |
| 82 | 2.62 | 7.6 | 0.143 | 0.1437 | 0.1 |
| 83 | 2.64 | 7.6 | 0.131 | 0.1426 | 0.1 |
| 84 | 2.66 | 7.6 | 0.139 | 0.1388 | 0.1 |
| 85 | 2.68 | 7.6 | 0.138 | 0.1414 | 0.1 |
| 86 | 2.71 | 7.6 | 0.117 | 0.1409 | 0.0 |
| 87 | 2.74 | 7.6 | 0.129 | 0.1497 | 0.1 |
| 88 | 2.76 | 7.6 | 0.129 | 0.1546 | 0.1 |
| 89 | 2.79 | 7.6 | 0.105 | 0.1518 | 0.0 |
| 90 | 2.81 | 7.6 | 0.134 | 0.1566 | 0.1 |
| 91 | 2.84 | 7.6 | 0.153 | 0.1619 | 0.1 |
| 92 | 2.87 | 7.6 | 0.174 | 0.1638 | 0.1 |
| 93 | 2.90 | 7.6 | 0.170 | 0.1611 | 0.1 |
| 94 | 2.93 | 7.6 | 0.145 | 0.1618 | 0.1 |
| 95 | 2.96 | 7.6 | 0.158 | 0.1673 | 0.1 |
| 96 | 2.98 | 7.6 | 0.162 | 0.1637 | 0.1 |
| 97 | 3.02 | 7.6 | 0.133 | 0.1702 | 0.1 |
| 98 | 3.04 | 7.6 | 0.117 | 0.1676 | 0.0 |
| 99 | 3.07 | 7.6 | 0.132 | 0.1674 | 0.1 |
| 100 | 3.10 | 7.6 | 0.145 | 0.1740 | 0.1 |
| 101 | 3.13 | 7.6 | 0.143 | 0.1719 | 0.1 |
| 102 | 3.16 | 7.5 | 0.108 | 0.1797 | 0.0 |
| 103 | 3.21 | 7.5 | 0.125 | 0.1824 | 0.0 |
| 104 | 3.25 | 7.5 | 0.153 | 0.1749 | 0.1 |
| 105 | 3.28 | 7.5 | 0.121 | 0.1716 | 0.0 |
| 106 | 3.31 | 7.5 | 0.154 | 0.1700 | 0.1 |
| 107 | 3.34 | 7.5 | 0.124 | 0.1718 | 0.0 |
| 108 | 3.37 | 7.5 | 0.148 | 0.1706 | 0.1 |
| 109 | 3.40 | 7.5 | 0.157 | 0.1738 | 0.1 |
| 110 | 3.42 | 7.5 | 0.141 | 0.1660 | 0.1 |
| 111 | 3.44 | 7.5 | 0.123 | 0.1669 | 0.0 |
| 112 | 3.47 | 7.5 | 0.150 | 0.1697 | 0.1 |
| 113 | 3.50 | 7.5 | 0.156 | 0.1682 | 0.1 |
| 114 | 3.53 | 7.5 | 0.162 | 0.1581 | 0.1 |
| 115 | 3.61 | 7.5 | 0.134 | 0.1949 | 0.0 |
| 116 | 3.64 | 7.5 | 0.138 | 0.1827 | 0.0 |
| 117 | 3.66 | 7.5 | 0.155 | 0.1906 | 0.1 |
| 118 | 3.70 | 7.5 | 0.166 | 0.2026 | 0.1 |
| 119 | 3.75 | 7.5 | 0.163 | 0.2018 | 0.1 |
| 120 | 3.78 | 7.5 | 0.156 | 0.2151 | 0.1 |
| 121 | 3.82 | 7.5 | 0.158 | 0.2021 | 0.1 |
| 122 | 3.88 | 7.5 | 0.199 | 0.1899 | 0.1 |
| 123 | 3.91 | 7.5 | 0.160 | 0.1781 | 0.1 |
| 124 | 3.94 | 7.5 | 0.174 | 0.1774 | 0.1 |
| 125 | 3.97 | 7.5 | 0.167 | 0.1763 | 0.1 |
| 126 | 4.00 | 7.5 | 0.214 | 0.1736 | 0.1 |
| 127 | 4.03 | 7.4 | 0.214 | 0.1682 | 0.1 |
| 128 | 4.06 | 7.4 | 0.191 | 0.1713 | 0.1 |
| 129 | 4.09 | 7.4 | 0.224 | 0.1711 | 0.2 |
| 130 | 4.12 | 7.4 | 0.165 | 0.1717 | 0.1 |
| 131 | 4.14 | 7.4 | 0.152 | 0.1667 | 0.1 |
| 132 | 4.18 | 7.4 | 0.217 | 0.1852 | 0.1 |
| 133 | 4.21 | 7.4 | 0.185 | 0.1845 | 0.1 |
| 134 | 4.25 | 7.4 | 0.222 | 0.1740 | 0.1 |
| 135 | 4.28 | 7.4 | 0.225 | 0.1799 | 0.1 |
| 136 | 4.30 | 7.4 | 0.192 | 0.1788 | 0.1 |
| 137 | 4.33 | 7.4 | 0.158 | 0.1904 | 0.1 |
| 138 | 4.36 | 7.4 | 0.136 | 0.1936 | 0.1 |
| 139 | 4.39 | 7.4 | 0.098 | 0.2021 | 0.0 |
| 140 | 4.41 | 7.4 | 0.123 | 0.2008 | 0.0 |
| 141 | 4.44 | 7.4 | 0.147 | 0.1884 | 0.1 |
| 142 | 4.48 | 7.4 | 0.204 | 0.1854 | 0.1 |
| 143 | 4.53 | 7.4 | 0.139 | 0.1919 | 0.0 |
| 144 | 4.55 | 7.4 | 0.165 | 0.1889 | 0.1 |
| 145 | 4.63 | 7.4 | 0.152 | 0.1818 | 0.1 |
| 146 | 4.66 | 7.4 | 0.168 | 0.1876 | 0.1 |
| 147 | 4.70 | 7.4 | 0.154 | 0.1843 | 0.1 |
| 148 | 4.74 | 7.4 | 0.186 | 0.1915 | 0.1 |
| 149 | 4.77 | 7.3 | 0.175 | 0.1933 | 0.1 |
| 150 | 4.80 | 7.3 | 0.216 | 0.1899 | 0.1 |
| 151 | 4.85 | 7.3 | 0.226 | 0.1876 | 0.1 |
| 152 | 4.88 | 7.3 | 0.188 | 0.1935 | 0.1 |
| 153 | 4.91 | 7.3 | 0.182 | 0.1932 | 0.1 |
| 154 | 4.96 | 7.3 | 0.282 | 0.1894 | 0.2 |
| 155 | 5.01 | 7.3 | 0.320 | 0.1909 | 0.3 |
| 156 | 5.05 | 7.3 | 0.339 | 0.1940 | 0.3 |
| 157 | 5.09 | 7.3 | 0.353 | 0.1949 | 0.3 |
| 158 | 5.14 | 7.3 | 0.314 | 0.2024 | 0.2 |
| 159 | 5.19 | 7.3 | 0.407 | 0.2092 | 0.4 |
| 160 | 5.25 | 7.3 | 0.326 | 0.2070 | 0.3 |
| 161 | 5.32 | 7.3 | 0.329 | 0.2022 | 0.3 |
| 162 | 5.39 | 7.3 | 0.197 | 0.1996 | 0.1 |
| 163 | 5.43 | 7.2 | 0.133 | 0.2005 | 0.0 |
| 164 | 5.46 | 7.2 | 0.104 | 0.1923 | 0.0 |
| 165 | 5.50 | 7.2 | 0.163 | 0.1699 | 0.1 |
| 166 | 5.59 | 7.2 | 0.236 | 0.2034 | 0.1 |
| 167 | 5.72 | 7.2 | 0.187 | 0.2183 | 0.1 |
| 168 | 5.94 | 7.2 | 0.143 | 0.2536 | 0.0 |
| 169 | 6.22 | 7.1 | 0.128 | 0.5191 | 0.0 |
| 170 | 6.32 | 7.1 | 0.083 | 0.4860 | 0.0 |
| 171 | 6.56 | 7.0 | 0.131 | 0.3046 | 0.0 |
| 172 | 6.62 | 7.0 | 0.169 | 0.3606 | 0.0 |
| 173 | 6.70 | 7.0 | 0.300 | 0.2915 | 0.1 |
| 174 | 6.79 | 7.0 | 0.342 | 0.2800 | 0.2 |
| 175 | 7.08 | 6.9 | 0.130 | 0.3896 | 0.0 |
| 176 | 7.15 | 6.9 | 0.107 | 0.3115 | 0.0 |
| 177 | 7.20 | 6.9 | 0.127 | 0.2850 | 0.0 |
| 178 | 7.26 | 6.9 | 0.158 | 0.2692 | 0.0 |
| 179 | 7.31 | 6.9 | 0.157 | 0.3284 | 0.0 |
| 180 | 7.54 | 6.8 | 0.135 | 0.6063 | 0.0 |

The heat capacity comes to 1.35 MJ/(m³ K), and the last column to 0.123 W/(m K). The mean mode moves at 0.19 km/s and has a width of 0.15 THz, against a mean spacing between branches of 7.57/180 = 0.042 THz. Weighted by the particle conductivity, the median speed is 1.45 km/s, the median lifetime 6.2 ps and the median mean free path 9.5 nm.

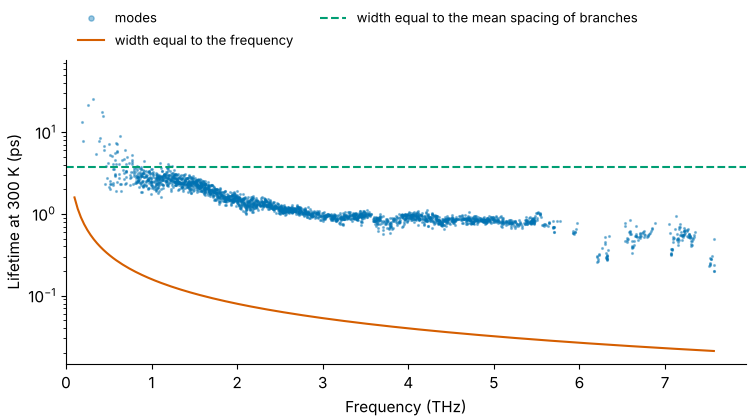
The lifetimes at 300 K of 2,500 modes of F3, picked at random from the mesh's distinct wave vectors. Modes below the dashed line overlap their neighbours, as do some above it where branches crowd. Below the solid line a mode would hardly oscillate, and none of those drawn lies there.

#### The conductivity

Conductivities are in W/(m K). x, y and z are the Cartesian axes in which the conventional cell's unit vectors are a = (1.000, −0.001, 0.000), b = (0.001, 1.000, −0.002), c = (0.209, 0.375, 0.903).

| T (K) | xx | yy | zz | yz | xz | xy | Mean as particles | Mean between branches | Mean in total | Width ÷ frequency, capped at 100%, mean by heat capacity |
| --- | --- | --- | --- | --- | --- | --- | --- | --- | --- | --- |
| 50 | 0.827 | 1.105 | 0.820 | 0.069 | −0.068 | 0.136 | 0.835 | 0.082 | 0.917 | 0.8% |
| 100 | 0.473 | 0.625 | 0.485 | 0.039 | −0.032 | 0.059 | 0.379 | 0.149 | 0.528 | 1.6% |
| 150 | 0.378 | 0.496 | 0.398 | 0.030 | −0.023 | 0.038 | 0.249 | 0.175 | 0.424 | 2.5% |
| 200 | 0.333 | 0.435 | 0.355 | 0.025 | −0.019 | 0.029 | 0.186 | 0.189 | 0.374 | 3.3% |
| 300 | 0.289 | 0.374 | 0.314 | 0.020 | −0.016 | 0.020 | 0.123 | 0.203 | 0.326 | 4.9% |
| 400 | 0.268 | 0.344 | 0.294 | 0.017 | −0.014 | 0.016 | 0.092 | 0.210 | 0.302 | 6.5% |
| 500 | 0.256 | 0.326 | 0.283 | 0.015 | −0.013 | 0.013 | 0.074 | 0.215 | 0.288 | 8.2% |
| 600 | 0.248 | 0.315 | 0.276 | 0.014 | −0.012 | 0.012 | 0.062 | 0.218 | 0.280 | 9.8% |
| 750 | 0.242 | 0.302 | 0.269 | 0.012 | −0.011 | 0.010 | 0.049 | 0.222 | 0.271 | 12.3% |
| 900 | 0.237 | 0.294 | 0.264 | 0.011 | −0.010 | 0.009 | 0.041 | 0.224 | 0.265 | 14.7% |

At 300 K the principal values are 0.274, 0.321 and 0.383, and the terms between branches give 62% of the mean. From 300 to 600 K the mean goes as T to the power −0.22, where particles with a classical heat capacity would give −1. The value at 50 K hangs on few modes, and is the least sure.

With the heat capacity C, the mean conductivity gives the diffusivity κ/C, which sets how fast a change of temperature spreads, and the effusivity √(κC), which sets how much heat a surface takes up.

| T (K) | κ (W/(m K)) | C (MJ/(m³ K)) | Diffusivity (mm²/s) | Effusivity (W √s/(m² K)) |
| --- | --- | --- | --- | --- |
| 100 | 0.528 | 1.13 | 0.468 | 770 |
| 300 | 0.326 | 1.35 | 0.241 | 660 |
| 600 | 0.280 | 1.38 | 0.203 | 620 |

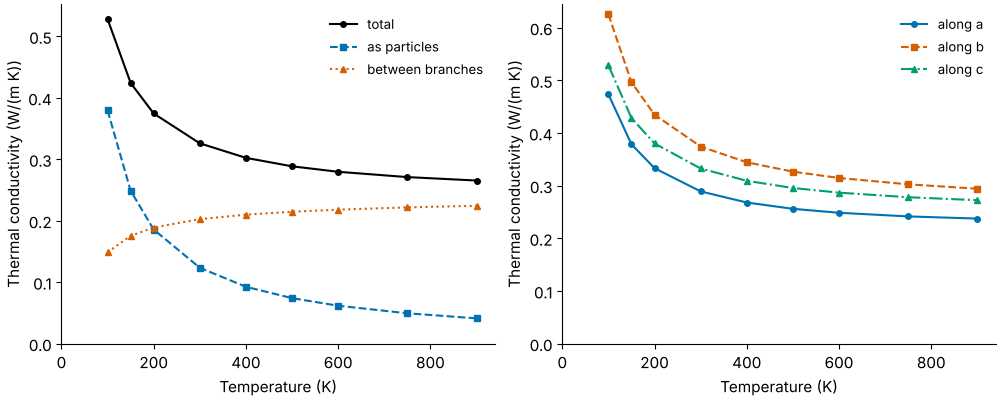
The lattice's thermal conductivity of F3, from the first run (on a mesh, with Lorentzian lines), as the mean over directions with its two parts (left), and in total along the conventional cell's axes (right).

#### Which phonons carry it

| Frequency (THz) | Particle conductivity at 300 K (mW/(m K)) |
| --- | --- |
| 0.00 to 0.38 | 27.0 |
| 0.38 to 0.76 | 68.0 |
| 0.76 to 1.14 | 10.4 |
| 1.14 to 1.51 | 4.5 |
| 1.51 to 1.89 | 2.2 |
| 1.89 to 2.27 | 1.3 |
| 2.27 to 2.65 | 1.4 |
| 2.65 to 3.03 | 0.9 |
| 3.03 to 3.41 | 0.6 |
| 3.41 to 3.79 | 0.7 |
| 3.79 to 4.16 | 1.1 |
| 4.16 to 4.54 | 1.0 |
| 4.54 to 4.92 | 0.8 |
| 4.92 to 5.30 | 2.2 |
| 5.30 to 5.68 | 0.5 |
| 5.68 to 6.06 | 0.2 |
| 6.06 to 6.44 | 0.0 |
| 6.44 to 6.81 | 0.3 |
| 6.81 to 7.19 | 0.1 |
| 7.19 to 7.57 | 0.1 |

| Mean free path up to (nm) | Share of the particle conductivity |
| --- | --- |
| 0.12 | 0.8% |
| 0.24 | 4.7% |
| 0.48 | 10.8% |
| 0.96 | 16.2% |
| 1.9 | 21.9% |
| 3.9 | 28.4% |
| 7.7 | 40.2% |
| 15 | 66.3% |
| 31 | 91.3% |

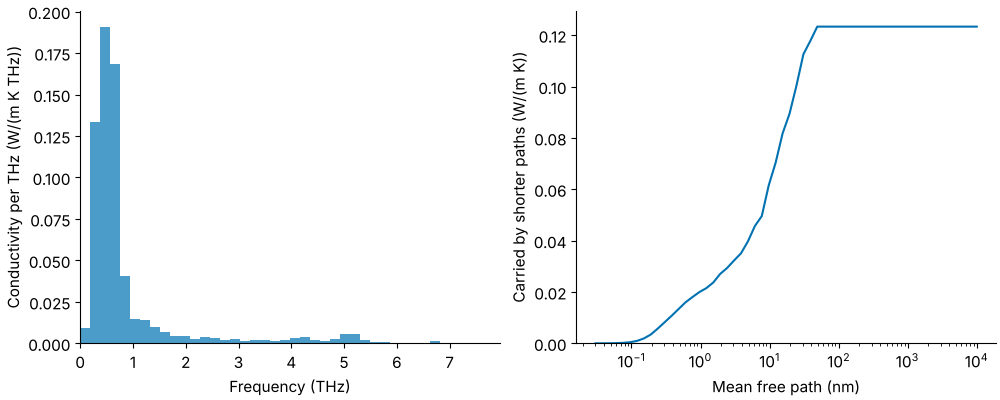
Which phonons of F3 carry the particle part of the conductivity at 300 K, by frequency (left) and accumulated over mean free path (right). Half of it comes from under 0.6 THz, and half from paths shorter than 9.5 nm.

Walls a distance L apart add a rate of about v/L to each mode. This is the mean conductivity with them, taking the terms between branches as unchanged, beside that of an isotopically pure crystal.

| T (K) | Large crystal | L = 10 nm | L = 30 nm | L = 100 nm | L = 1,000 nm | No isotopes |
| --- | --- | --- | --- | --- | --- | --- |
| 100 | 0.528 | 0.278 | 0.349 | 0.431 | 0.513 | 0.530 |
| 300 | 0.326 | 0.271 | 0.294 | 0.313 | 0.324 | 0.326 |
| 600 | 0.280 | 0.260 | 0.270 | 0.276 | 0.279 | 0.280 |

#### Convergence

At 300 K, as means over directions in W/(m K):

| Run | Wave vectors | Range of the constants (Å) | As particles | Between branches | Total |
| --- | --- | --- | --- | --- | --- |
| Main | 60 | 6.64 | 0.123 | 0.203 | 0.326 |
| Coarser mesh | 36 | 6.64 | 0.110 | 0.204 | 0.314 |
| Coarser mesh and shorter range | 36 | 5.44 | 0.143 | 0.202 | 0.345 |

The runs' differences give an error bar on the mean at 300 K. Where the finer mesh gives more, what a mesh misses is taken to go as its spacing.

| Source | Arithmetic | Change (W/(m K)) |
| --- | --- | --- |
| Mesh, carried on to an endless one | (0.326 − 0.314)/(∛(60/36) − 1) | 0.065 |
| Range of the constants | 0.345 − 0.314 | 0.031 |

The root of the sum of their squares is 0.072 W/(m K).

A finite mesh misses the longest sound waves, and relaxation times treat collisions that keep the crystal momentum as if they resisted the flow. Both tend to make the value too low, and leaving out four-phonon scattering and defects makes it too high.

### The polymorph's values

At 300 K the mean is 0.33 ± 0.07 W/(m K). That bar is the mean's alone, and covers the mesh and the range of the third-order constants, but those constants weren't tested against DFT for F3. It doesn't cover the harmonic supercell's size, four-phonon scattering, the shift of frequencies with temperature or defects, which may matter more.

At 300 K F3 conducts 0.289, 0.374 and 0.332 W/(m K) along its conventional axes a, b and c. Half of its particle part comes from mean free paths under 9.5 nm, and grains of 30 nm would bring the mean down to 0.294 W/(m K).

The potential has no spins, so magnetic order, its heat capacity and its coupling to the lattice are left out. In F3 44% of the rms force at 600 K isn't harmonic, so its values at that temperature and above are rough. No separate long-range electric term is added to the phonons, so the splitting of longitudinal from transverse optical modes is missing at Γ and rough near it. The values are for a perfect crystal, and assume that the phase survives at each temperature.



## Inelastic neutron scattering of polymorph F3

The phonons here are calculated in the learned interatomic potential that was used for the structure search.

A neutron that creates a phonon loses that phonon's energy, so the scattering at each momentum transfer Q maps the spectrum. For one mode of angular frequency ω and eigenvector e, the strength is |Σ b·exp(−Q·U·Q/2)·(Q·e)/√m|²·(n + 1)·ħ/(2ω). Σ runs over the primitive cell's N atoms, b is the natural element's coherent scattering length in pymatgen's table, U the atom's mean square displacement, m its mass and n the mode's occupation. The dynamical matrix is taken at Q with the atoms' positions in its phases, so e already holds the phase factor through which the atoms interfere. S(Q, E) is the sum of the strengths in an energy bin, averaged over the directions of Q, and divided by N and by the bin's width. Modes under 0.1 THz are left out.

Polymorph F3's values are those of ordering F3-1 (P1, 60 atoms) alone. It stands for 99% of the weight at 300 K, which is its own and that of any other orderings that weren't calculated and are assigned to it. It is periodic, so disorder among the sites isn't included.

### Polymorph F3

The phonons are the learned potential's, from a supercell of 300 atoms. In each of 40 shells of Q, 0.25 1/Å thick, 100 vectors were drawn at random. The table gives S(Q, E) in thousandths of fm² per meV and atom, averaged over ranges of Q in 1/Å. Empty rows are skipped. Below the optical modes the scattering comes from few of the vectors, and is the least sure. Warming fills the low modes, but its thermal factor also weakens every one-phonon line, so the warm spectrum can lie under the cold one at high energies.

| Energy (meV) | 20 K, Q 0 to 2 | 20 K, Q 2 to 4 | 20 K, Q 4 to 6 | 20 K, Q 6 to 8 | 20 K, Q 8 to 10 | 300 K, Q 2 to 10 |
| --- | --- | --- | --- | --- | --- | --- |
| 0.0 to 0.8 | 1.0 | 13.0 | 17.5 | 74.7 | 213.1 | 344.6 |
| 0.8 to 1.6 | 4.3 | 19.5 | 86.3 | 157.1 | 237.7 | 498.9 |
| 1.6 to 2.4 | 7.4 | 90.8 | 186.9 | 350.8 | 613.6 | 974.7 |
| 2.4 to 3.3 | 6.1 | 80.8 | 205.5 | 351.3 | 547.7 | 790.4 |
| 3.3 to 4.1 | 11.5 | 121.1 | 301.8 | 551.7 | 869.9 | 1019.8 |
| 4.1 to 4.9 | 12.5 | 138.4 | 327.4 | 581.0 | 903.3 | 976.8 |
| 4.9 to 5.7 | 12.1 | 126.4 | 294.3 | 534.7 | 840.9 | 793.0 |
| 5.7 to 6.5 | 12.9 | 124.0 | 302.0 | 531.8 | 803.8 | 703.0 |
| 6.5 to 7.3 | 10.1 | 98.3 | 246.7 | 430.1 | 626.7 | 514.4 |
| 7.3 to 8.1 | 8.0 | 71.4 | 186.5 | 322.3 | 486.0 | 365.1 |
| 8.1 to 9.0 | 8.2 | 71.4 | 177.7 | 319.4 | 489.5 | 333.3 |
| 9.0 to 9.8 | 6.9 | 53.6 | 140.8 | 264.7 | 375.2 | 246.0 |
| 9.8 to 10.6 | 6.4 | 52.2 | 136.3 | 255.2 | 373.7 | 232.7 |
| 10.6 to 11.4 | 6.7 | 54.9 | 137.9 | 247.3 | 380.9 | 224.4 |
| 11.4 to 12.2 | 5.6 | 42.6 | 112.2 | 206.4 | 301.4 | 175.2 |
| 12.2 to 13.0 | 5.2 | 37.5 | 98.2 | 171.4 | 263.3 | 145.6 |
| 13.0 to 13.8 | 4.3 | 30.9 | 80.2 | 145.7 | 223.4 | 117.7 |
| 13.8 to 14.7 | 5.2 | 34.8 | 89.7 | 169.4 | 257.0 | 130.9 |
| 14.7 to 15.5 | 3.4 | 23.6 | 60.8 | 108.1 | 156.9 | 80.3 |
| 15.5 to 16.3 | 3.7 | 22.0 | 58.2 | 107.3 | 158.9 | 74.7 |
| 16.3 to 17.1 | 4.7 | 26.7 | 72.8 | 138.5 | 195.3 | 91.7 |
| 17.1 to 17.9 | 4.8 | 25.0 | 65.0 | 118.3 | 171.5 | 79.5 |
| 17.9 to 18.7 | 4.6 | 22.5 | 58.1 | 110.7 | 162.1 | 70.1 |
| 18.7 to 19.5 | 3.4 | 15.7 | 42.8 | 75.0 | 111.1 | 49.0 |
| 19.5 to 20.4 | 3.7 | 19.0 | 50.5 | 86.0 | 140.4 | 57.2 |
| 20.4 to 21.2 | 2.8 | 13.4 | 35.6 | 65.1 | 94.5 | 38.9 |
| 21.2 to 22.0 | 2.1 | 11.2 | 28.8 | 51.3 | 77.9 | 30.5 |
| 22.0 to 22.8 | 2.4 | 13.3 | 34.4 | 65.2 | 93.0 | 35.6 |
| 22.8 to 23.6 | 1.1 | 5.2 | 15.0 | 27.4 | 41.6 | 15.0 |
| 23.6 to 24.4 | 0.3 | 1.0 | 3.3 | 5.6 | 8.9 | 3.1 |
| 24.4 to 25.2 | 0.7 | 2.4 | 7.8 | 13.3 | 19.5 | 6.9 |
| 25.2 to 26.1 | 0.7 | 2.7 | 8.1 | 14.8 | 22.2 | 7.2 |
| 26.1 to 26.9 | 0.5 | 2.1 | 6.0 | 10.6 | 16.4 | 5.4 |
| 26.9 to 27.7 | 1.5 | 5.8 | 16.2 | 31.5 | 45.7 | 13.9 |
| 27.7 to 28.5 | 0.8 | 3.0 | 9.9 | 18.3 | 24.6 | 7.8 |
| 28.5 to 29.3 | 0.4 | 1.3 | 4.4 | 8.1 | 11.8 | 3.6 |
| 29.3 to 30.1 | 1.9 | 6.5 | 19.7 | 37.0 | 53.5 | 15.8 |
| 30.1 to 31.0 | 0.5 | 1.7 | 5.9 | 10.9 | 15.8 | 4.5 |
| 31.0 to 31.8 | 0.5 | 1.8 | 5.8 | 10.7 | 15.2 | 4.6 |

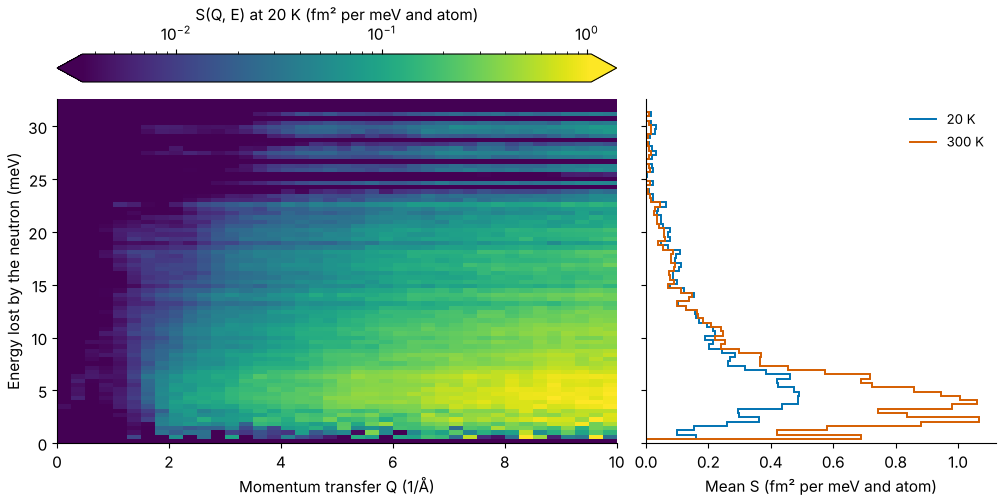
The coherent one-phonon scattering by a powder of F3 at 20 K (left, on a logarithmic scale), and its mean over Q from 2 to 10 1/Å at two temperatures (right). The speckle comes from sampling 100 vectors in each shell of Q.

These are the peaks of the mean spectrum at 20 K. A peak is a bin, 0.41 meV wide, that stands over three combined standard errors above the dip between it and any higher one. The search starts after the first bin that lies wholly above 0.1 THz, and at most the ten highest are listed.

| Energy (meV) | THz | S (fm² per meV and atom) | Standard error of S over ten batches of directions |
| --- | --- | --- | --- |
| 2.2 | 0.54 | 0.3622 | ±0.0162 |
| 4.7 | 1.13 | 0.4892 | ±0.0068 |
| 6.3 | 1.53 | 0.4608 | ±0.0065 |
| 8.3 | 2.02 | 0.2849 | ±0.0037 |
| 10.4 | 2.51 | 0.2201 | ±0.0025 |
| 14.0 | 3.40 | 0.1548 | ±0.0036 |
| 15.3 | 3.69 | 0.0977 | ±0.0016 |
| 16.9 | 4.09 | 0.1117 | ±0.0023 |
| 18.1 | 4.38 | 0.1074 | ±0.0013 |
| 20.2 | 4.87 | 0.0763 | ±0.0013 |

### Limits

As a test, six supercells were drawn from the harmonic phonons' own distribution of displacements, with zero-point motion. This is the rms force that the harmonic constants miss in them, as a share of the whole, at the first of 100, 300 and 600 K where it passes 40%. A large share need not shift an element's mean frequency much.

| T (K) | All atoms of F3 | Zn | Br | La | Ce | Pb |
| --- | --- | --- | --- | --- | --- | --- |
| 600 | 44% | 53% | 43% | 36% | 43% | 46% |

The bars cover the sampling alone. Incoherent scattering, absorption, scattering by several phonons and the modes' widths are left out, as is which Q and E an instrument can reach. In F3 44% of the rms force at 600 K isn't harmonic, so its values at that temperature and above are rough. No separate long-range electric term is added to the phonons, so the splitting of longitudinal from transverse optical modes is missing at Γ and rough near it. The potential has no spins, and magnetic scattering is left out.

## Powder patterns and thermal motion of polymorph F3

DFT here is VASP in r²SCAN+rVV10.

The phonons here are calculated in the learned interatomic potential that was used for the structure search.

A powder pattern is how a laboratory would recognise the phase. The lines' places follow from the cell by Bragg's law, λ = 2d sin θ, and their strengths from the structure factor F = Σ f·exp(−2π² g·U·g)·exp(2πi g·r), summed over the atoms. Here g is the reciprocal vector of length 1/d, r an atom's place, U its tensor of mean square displacements, and f its scattering strength. For X-rays f starts at the atomic number and falls with sin θ/λ, and for neutrons it's a fixed length, which doesn't grow with the atomic number. Both come from standard tables for neutral, natural atoms. The wavelength is set to λ = 1.5406 Å (copper Kα₁) throughout.

Polymorph F3's values are those of ordering F3-1 (P1, 60 atoms) alone. It stands for 99% of the weight at 300 K, which is its own and that of any other orderings that weren't calculated and are assigned to it. It is periodic, so disorder among the sites isn't included.

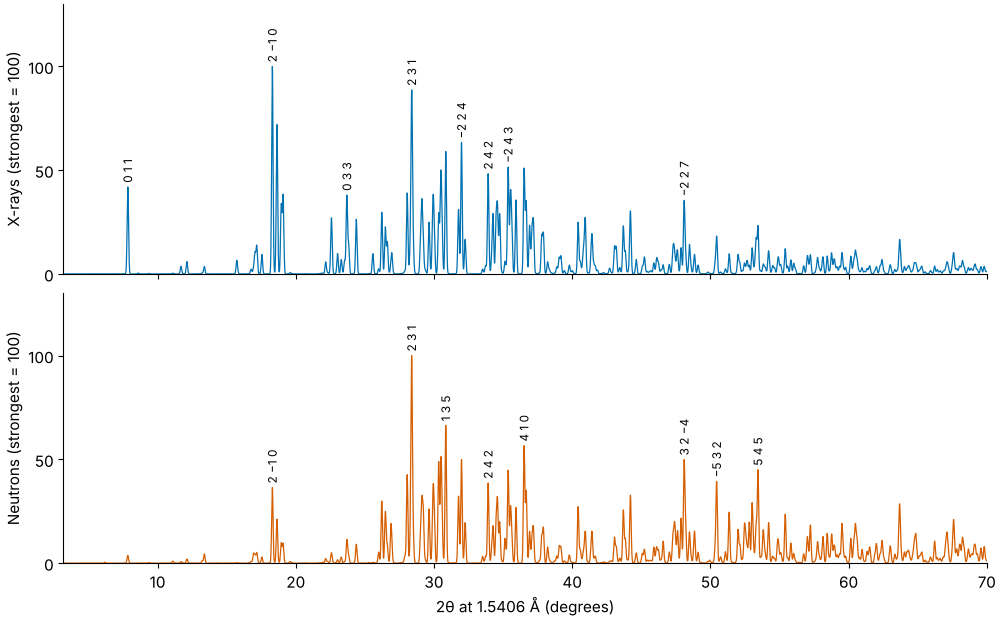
The calculated powder pattern of F3, for X-rays (top) and neutrons (bottom). Lines are given a full width of 0.12°, and some strong peaks are labelled, in the conventional cell of F3, by the reflection that adds the most at their top.

### Polymorph F3

DFT's static cell, in P1, has a = 10.486, b = 12.198 and c = 15.737 Å, with α = 67.8°, β = 77.9° and γ = 89.9°. The thermal strain comes from the learned potential's phonons in twelve strained cells. To first order it is the elastic compliance times Σ E·γ/V, where E is a mode's energy with its zero-point part, γ its Grüneisen tensor and V the volume. At 300 K that gives 0.63%, 0.83% and 0.69% along a, b and c. The cell then has a = 10.552, b = 12.299 and c = 15.845 Å, with α = 67.7°, β = 77.8° and γ = 90.0°, which is 2.0% larger in volume. The fractional coordinates are left as DFT's.

#### Thermal motion

An atom of mass m has U = Σ E·e·e*/(m·ω²), averaged over the mesh's wave vectors and summed over the branches, where E is a mode's energy with its zero-point part and e the atom's part of its eigenvector. These come from the learned potential's harmonic phonons, on a mesh of 8×6×6. A finite mesh misses a little of the longest waves' motion. At 300 K the distinct sites have the following, in Å², with B = 8π²U for the mean.

| Element and Wyckoff letter | x | y | z | Least U | Middle | Greatest | Mean U | B |
| --- | --- | --- | --- | --- | --- | --- | --- | --- |
| Zn a | 0.7964 | 0.8013 | 0.6936 | 0.0164 | 0.0250 | 0.0266 | 0.0227 | 1.79 |
| Zn a | 0.3050 | 0.6689 | 0.7893 | 0.0152 | 0.0209 | 0.0426 | 0.0262 | 2.07 |
| Zn a | 0.1348 | 0.4640 | 0.0335 | 0.0164 | 0.0232 | 0.0272 | 0.0223 | 1.76 |
| Zn a | 0.6440 | 0.3372 | 0.1214 | 0.0154 | 0.0204 | 0.0420 | 0.0259 | 2.05 |
| Zn a | 0.4763 | 0.1323 | 0.3612 | 0.0180 | 0.0236 | 0.0267 | 0.0228 | 1.80 |
| Zn a | 0.0707 | 0.0396 | 0.4426 | 0.0151 | 0.0236 | 0.0518 | 0.0302 | 2.38 |
| Br a | 0.7638 | 0.0790 | 0.7908 | 0.0165 | 0.0235 | 0.0360 | 0.0253 | 2.00 |
| Br a | 0.8565 | 0.7134 | 0.9705 | 0.0155 | 0.0186 | 0.0414 | 0.0252 | 1.99 |
| Br a | 0.6091 | 0.7761 | 0.8165 | 0.0146 | 0.0219 | 0.0340 | 0.0235 | 1.86 |
| Br a | 0.5037 | 0.8412 | 0.0352 | 0.0140 | 0.0186 | 0.0338 | 0.0221 | 1.75 |
| Br a | 0.0015 | 0.8762 | 0.7060 | 0.0160 | 0.0232 | 0.0333 | 0.0241 | 1.91 |
| Br a | 0.8618 | 0.5988 | 0.7075 | 0.0153 | 0.0163 | 0.0339 | 0.0218 | 1.72 |
| Br a | 0.9451 | 0.2406 | 0.8962 | 0.0164 | 0.0326 | 0.0385 | 0.0292 | 2.30 |
| Br a | 0.0938 | 0.5403 | 0.8708 | 0.0176 | 0.0195 | 0.0230 | 0.0200 | 1.58 |
| Br a | 0.4894 | 0.2638 | 0.7384 | 0.0142 | 0.0165 | 0.0212 | 0.0173 | 1.37 |
| Br a | 0.5613 | 0.7168 | 0.2728 | 0.0141 | 0.0162 | 0.0204 | 0.0169 | 1.34 |
| Br a | 0.6947 | 0.4562 | 0.9582 | 0.0182 | 0.0229 | 0.0472 | 0.0294 | 2.32 |
| Br a | 0.5964 | 0.4865 | 0.1898 | 0.0137 | 0.0177 | 0.0319 | 0.0211 | 1.67 |
| Br a | 0.3617 | 0.7892 | 0.6258 | 0.0185 | 0.0220 | 0.0451 | 0.0286 | 2.25 |
| Br a | 0.1951 | 0.4903 | 0.6416 | 0.0145 | 0.0212 | 0.0309 | 0.0222 | 1.75 |
| Br a | 0.1028 | 0.7477 | 0.1234 | 0.0158 | 0.0227 | 0.0332 | 0.0239 | 1.89 |
| Br a | 0.1864 | 0.3818 | 0.3068 | 0.0157 | 0.0180 | 0.0411 | 0.0250 | 1.97 |
| Br a | 0.9434 | 0.4412 | 0.1502 | 0.0148 | 0.0211 | 0.0338 | 0.0232 | 1.83 |
| Br a | 0.8350 | 0.5058 | 0.3709 | 0.0139 | 0.0187 | 0.0342 | 0.0223 | 1.76 |
| Br a | 0.3380 | 0.5447 | 0.0403 | 0.0163 | 0.0224 | 0.0333 | 0.0240 | 1.89 |
| Br a | 0.1979 | 0.2678 | 0.0361 | 0.0151 | 0.0161 | 0.0357 | 0.0223 | 1.76 |
| Br a | 0.2815 | 0.9061 | 0.2322 | 0.0157 | 0.0325 | 0.0366 | 0.0283 | 2.23 |
| Br a | 0.4294 | 0.2091 | 0.2025 | 0.0182 | 0.0201 | 0.0219 | 0.0201 | 1.58 |
| Br a | 0.8260 | 0.9336 | 0.0688 | 0.0141 | 0.0163 | 0.0213 | 0.0172 | 1.36 |
| Br a | 0.8872 | 0.3849 | 0.6065 | 0.0142 | 0.0159 | 0.0206 | 0.0169 | 1.34 |
| Br a | 0.0360 | 0.1254 | 0.2876 | 0.0184 | 0.0247 | 0.0511 | 0.0314 | 2.48 |
| Br a | 0.9366 | 0.1525 | 0.5216 | 0.0153 | 0.0184 | 0.0311 | 0.0216 | 1.71 |
| Br a | 0.4356 | 0.4993 | 0.8171 | 0.0166 | 0.0203 | 0.0297 | 0.0222 | 1.75 |
| Br a | 0.5320 | 0.1570 | 0.9770 | 0.0144 | 0.0240 | 0.0356 | 0.0246 | 1.94 |
| Br a | 0.4251 | 0.4096 | 0.4558 | 0.0163 | 0.0272 | 0.0345 | 0.0260 | 2.05 |
| Br a | 0.5203 | 0.0490 | 0.6353 | 0.0165 | 0.0185 | 0.0429 | 0.0260 | 2.05 |
| Br a | 0.2772 | 0.1065 | 0.4796 | 0.0160 | 0.0208 | 0.0224 | 0.0197 | 1.56 |
| Br a | 0.1701 | 0.1756 | 0.6989 | 0.0142 | 0.0181 | 0.0330 | 0.0218 | 1.72 |
| Br a | 0.6728 | 0.2135 | 0.3734 | 0.0164 | 0.0227 | 0.0357 | 0.0249 | 1.97 |
| Br a | 0.5322 | 0.9336 | 0.3711 | 0.0154 | 0.0166 | 0.0338 | 0.0219 | 1.73 |
| Br a | 0.6041 | 0.5680 | 0.5627 | 0.0164 | 0.0306 | 0.0381 | 0.0283 | 2.24 |
| Br a | 0.7608 | 0.8675 | 0.5366 | 0.0166 | 0.0189 | 0.0382 | 0.0246 | 1.94 |
| Br a | 0.1491 | 0.6019 | 0.4049 | 0.0143 | 0.0162 | 0.0215 | 0.0174 | 1.37 |
| Br a | 0.2293 | 0.0509 | 0.9367 | 0.0140 | 0.0160 | 0.0213 | 0.0171 | 1.35 |
| Br a | 0.1070 | 0.8323 | 0.4849 | 0.0148 | 0.0203 | 0.0298 | 0.0216 | 1.71 |
| Br a | 0.2612 | 0.8193 | 0.8567 | 0.0138 | 0.0182 | 0.0321 | 0.0214 | 1.69 |
| Br a | 0.7715 | 0.1657 | 0.1522 | 0.0164 | 0.0201 | 0.0290 | 0.0218 | 1.72 |
| Br a | 0.8669 | 0.8235 | 0.3061 | 0.0140 | 0.0214 | 0.0318 | 0.0224 | 1.77 |
| La a | 0.2259 | 0.3174 | 0.8270 | 0.0133 | 0.0142 | 0.0171 | 0.0148 | 1.17 |
| La a | 0.5629 | 0.9839 | 0.1599 | 0.0130 | 0.0142 | 0.0168 | 0.0147 | 1.16 |
| La a | 0.8232 | 0.6615 | 0.1736 | 0.0130 | 0.0145 | 0.0175 | 0.0150 | 1.19 |
| La a | 0.8828 | 0.6569 | 0.4975 | 0.0132 | 0.0143 | 0.0173 | 0.0149 | 1.18 |
| Ce a | 0.4889 | 0.9924 | 0.8367 | 0.0133 | 0.0146 | 0.0202 | 0.0160 | 1.27 |
| Ce a | 0.1451 | 0.3349 | 0.5078 | 0.0134 | 0.0152 | 0.0175 | 0.0153 | 1.21 |
| Pb a | 0.3834 | 0.6798 | 0.4912 | 0.0196 | 0.0221 | 0.0406 | 0.0274 | 2.17 |
| Pb a | 0.3210 | 0.6177 | 0.1969 | 0.0187 | 0.0212 | 0.0279 | 0.0226 | 1.78 |
| Pb a | 0.7235 | 0.3427 | 0.8241 | 0.0198 | 0.0211 | 0.0441 | 0.0283 | 2.24 |
| Pb a | 0.6442 | 0.2905 | 0.5300 | 0.0185 | 0.0209 | 0.0316 | 0.0236 | 1.87 |
| Pb a | 0.0630 | 0.0067 | 0.1561 | 0.0198 | 0.0212 | 0.0430 | 0.0280 | 2.21 |
| Pb a | 0.9853 | 0.9487 | 0.8612 | 0.0187 | 0.0204 | 0.0276 | 0.0222 | 1.76 |

| T (K) | Mean U of Zn | Mean U of Br | Mean U of La | Mean U of Ce | Mean U of Pb |
| --- | --- | --- | --- | --- | --- |
| 0 | 0.0029 | 0.0027 | 0.0016 | 0.0016 | 0.0019 |
| 100 | 0.0088 | 0.0081 | 0.0052 | 0.0055 | 0.0086 |
| 200 | 0.0168 | 0.0154 | 0.0100 | 0.0105 | 0.0170 |
| 300 | 0.0250 | 0.0230 | 0.0149 | 0.0157 | 0.0254 |
| 400 | 0.0332 | 0.0305 | 0.0198 | 0.0209 | 0.0338 |
| 600 | 0.0497 | 0.0457 | 0.0296 | 0.0312 | 0.0507 |
| 900 | 0.0745 | 0.0685 | 0.0443 | 0.0468 | 0.0759 |

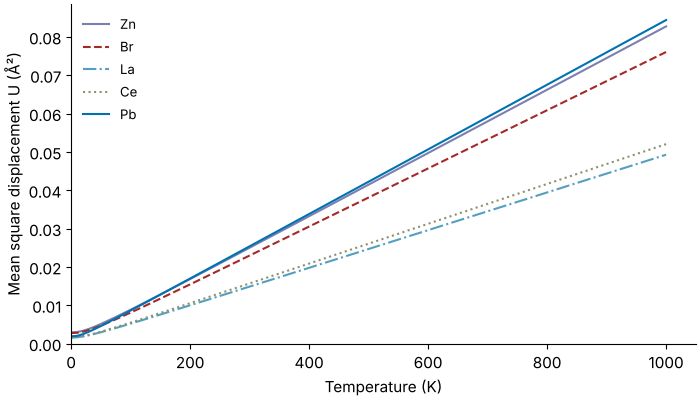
The harmonic mean square displacement along one direction in F3, averaged over directions and over each element's atoms. What remains at 0 K is zero-point motion.

#### The strongest X-ray line, worked through

For 2 −1 0, d = 4.8429 Å, so 2θ = 18.30° and sin θ/λ = 0.1032 per Å. Each element's sum is over its atoms in the calculated cell of 60, and holds their phases and thermal factors.

| Element | f (electrons) | Sum, real part | Imaginary part |
| --- | --- | --- | --- |
| Zn | 27.83 | 3.619 | −2.822 |
| Br | 32.31 | −1.512 | −0.856 |
| La | 51.74 | 3.024 | 2.034 |
| Ce | 52.81 | 1.931 | −0.364 |
| Pb | 77.42 | 5.226 | 2.029 |

Adding f times each sum gives |F| = 727.9 electrons. The line's strength is |F|² times the number of equivalent reflections, 2, times the Lorentz and polarisation factor (1 + cos²2θ)/(sin²θ·cos θ) = 76.1. Neutrons have the same form without the factor 1 + cos²2θ.

#### Lines

From 2θ = 3.1° to 70°, 394 distinct reflections reach 1% of the strongest for X-rays or for neutrons. These are the 150 strongest. Reflections that overlap are listed apart.

| h k l | d (Å) | 2θ (°) | Equivalents | X-ray F (electrons) | X-ray strength (strongest = 100) | Neutron F (fm) | Neutron strength (strongest = 100) |
| --- | --- | --- | --- | --- | --- | --- | --- |
| 0 1 1 | 11.2572 | 7.85 | 2 | 200.3 | 42.2 | 12.9 | 5.5 |
| 0 1 −2 | 5.1962 | 17.05 | 2 | 211.9 | 9.8 | 27.6 | 5.4 |
| 1 −2 0 | 5.1589 | 17.17 | 2 | 247.9 | 13.2 | 32.2 | 7.3 |
| 1 1 3 | 5.0495 | 17.55 | 2 | 213.8 | 9.4 | 26.0 | 4.5 |
| 2 −1 0 | 4.8429 | 18.30 | 2 | 727.9 | 100.0 | 94.5 | 55.2 |
| 0 0 3 | 4.7571 | 18.64 | 2 | 631.3 | 72.5 | 73.6 | 32.3 |
| 0 2 −1 | 4.6796 | 18.95 | 2 | 432.1 | 32.8 | 50.3 | 14.6 |
| 2 1 2 | 4.6472 | 19.08 | 2 | 464.4 | 37.4 | 50.0 | 14.3 |
| −2 2 1 | 3.9382 | 22.56 | 2 | 293.4 | 10.5 | 26.0 | 2.8 |
| 2 1 −1 | 3.9325 | 22.59 | 2 | 383.1 | 17.9 | 35.4 | 5.1 |
| 0 1 4 | 3.8597 | 23.02 | 2 | 290.9 | 9.9 | 25.4 | 2.6 |
| 0 3 3 | 3.7524 | 23.69 | 2 | 580.0 | 37.2 | 64.2 | 15.4 |
| 2 2 3 | 3.7316 | 23.83 | 2 | 352.5 | 13.6 | 35.7 | 4.7 |
| 2 2 0 | 3.6484 | 24.38 | 2 | 504.2 | 26.5 | 62.5 | 13.9 |
| 2 −1 3 | 3.4802 | 25.58 | 2 | 322.7 | 9.8 | 12.7 | 0.5 |
| 3 0 0 | 3.4247 | 26.00 | 2 | 164.3 | 2.5 | 51.0 | 8.1 |
| 1 1 −3 | 3.3957 | 26.22 | 2 | 578.5 | 29.9 | 122.0 | 45.9 |
| 3 1 1 | 3.3637 | 26.48 | 2 | 500.4 | 21.9 | 106.2 | 34.1 |
| 2 −2 2 | 3.3452 | 26.63 | 2 | 414.6 | 14.9 | 61.3 | 11.2 |
| −2 1 3 | 3.3134 | 26.89 | 2 | 215.3 | 3.9 | 94.2 | 26.0 |
| 2 0 4 | 3.3049 | 26.96 | 2 | 317.1 | 8.5 | 49.4 | 7.1 |
| 3 −1 2 | 3.1773 | 28.06 | 2 | 709.3 | 38.9 | 154.7 | 64.8 |
| 1 0 −4 | 3.1547 | 28.27 | 2 | 317.6 | 7.7 | 48.6 | 6.3 |
| 1 −1 4 | 3.1456 | 28.35 | 2 | 556.4 | 23.4 | 146.1 | 56.7 |
| 2 3 1 | 3.1408 | 28.39 | 2 | 703.2 | 37.3 | 150.2 | 59.7 |
| 3 0 3 | 3.1398 | 28.40 | 2 | 660.0 | 32.8 | 130.2 | 44.9 |
| −2 3 2 | 3.1296 | 28.50 | 2 | 405.9 | 12.3 | 83.0 | 18.1 |
| 0 2 5 | 3.0737 | 29.03 | 2 | 458.8 | 15.1 | 85.5 | 18.6 |
| 1 3 −1 | 3.0635 | 29.13 | 2 | 673.5 | 32.4 | 129.3 | 42.2 |
| 3 2 2 | 3.0530 | 29.23 | 2 | 423.9 | 12.7 | 117.8 | 34.8 |
| 0 4 1 | 3.0114 | 29.64 | 2 | 603.5 | 25.1 | 128.1 | 40.0 |
| 2 −3 1 | 2.9889 | 29.87 | 2 | 343.1 | 8.0 | 53.5 | 6.9 |
| 3 −2 1 | 2.9820 | 29.94 | 2 | 687.4 | 31.8 | 143.0 | 49.0 |
| 2 3 4 | 2.9735 | 30.03 | 2 | 485.3 | 15.8 | 108.2 | 27.9 |
| −1 4 2 | 2.9439 | 30.34 | 2 | 660.5 | 28.6 | 178.0 | 74.0 |
| 2 1 5 | 2.9320 | 30.46 | 2 | 499.3 | 16.2 | 77.4 | 13.9 |
| 1 0 5 | 2.9278 | 30.51 | 2 | 718.3 | 33.4 | 161.2 | 60.1 |
| 1 −3 2 | 2.9207 | 30.58 | 2 | 517.8 | 17.3 | 105.0 | 25.4 |
| 1 3 5 | 2.8961 | 30.85 | 2 | 958.0 | 58.0 | 210.2 | 100.0 |
| 0 4 4 | 2.8143 | 31.77 | 2 | 553.5 | 18.2 | 106.5 | 24.3 |
| −3 2 2 | 2.8130 | 31.78 | 2 | 466.3 | 12.9 | 107.5 | 24.8 |
| −2 2 4 | 2.7954 | 31.99 | 2 | 1042.5 | 63.5 | 189.9 | 76.3 |
| −1 1 5 | 2.7732 | 32.25 | 2 | 539.1 | 16.7 | 119.7 | 29.8 |
| 2 4 2 | 2.6407 | 33.92 | 2 | 968.7 | 48.3 | 176.2 | 58.9 |
| 3 1 −2 | 2.6212 | 34.18 | 2 | 386.7 | 7.6 | 71.1 | 9.5 |
| 4 0 2 | 2.6143 | 34.27 | 2 | 742.9 | 27.8 | 117.3 | 25.6 |
| 0 2 −4 | 2.5981 | 34.49 | 2 | 704.3 | 24.6 | 118.5 | 25.8 |
| 1 −4 1 | 2.5908 | 34.59 | 2 | 779.2 | 29.9 | 154.4 | 43.6 |
| 2 −4 0 | 2.5794 | 34.75 | 2 | 743.7 | 27.0 | 123.6 | 27.7 |
| 3 2 5 | 2.5520 | 35.14 | 2 | 350.2 | 5.8 | 99.9 | 17.7 |
| −2 4 3 | 2.5359 | 35.37 | 2 | 1045.6 | 51.3 | 196.6 | 67.9 |
| 2 2 6 | 2.5248 | 35.53 | 2 | 846.4 | 33.3 | 142.5 | 35.4 |
| 0 3 −3 | 2.5197 | 35.60 | 2 | 551.8 | 14.1 | 87.6 | 13.3 |
| 4 1 3 | 2.5167 | 35.65 | 2 | 470.6 | 10.2 | 68.1 | 8.0 |
| 0 3 6 | 2.4973 | 35.93 | 2 | 889.1 | 35.9 | 155.4 | 41.2 |
| 4 1 0 | 2.4584 | 36.52 | 2 | 1063.9 | 49.5 | 226.9 | 85.3 |
| 2 2 −3 | 2.4483 | 36.68 | 2 | 855.6 | 31.7 | 175.0 | 50.4 |
| 4 0 −1 | 2.4329 | 36.92 | 2 | 722.2 | 22.3 | 114.6 | 21.3 |
| 4 −2 0 | 2.4215 | 37.10 | 2 | 516.1 | 11.3 | 80.9 | 10.5 |
| 2 1 −4 | 2.4154 | 37.19 | 2 | 746.3 | 23.4 | 122.8 | 24.1 |
| 0 0 6 | 2.3785 | 37.79 | 2 | 655.4 | 17.4 | 109.2 | 18.5 |
| 4 2 1 | 2.3719 | 37.90 | 2 | 527.4 | 11.2 | 100.3 | 15.6 |
| 2 3 −2 | 2.3701 | 37.93 | 2 | 373.9 | 5.6 | 69.7 | 7.5 |
| −2 3 5 | 2.3528 | 38.22 | 2 | 374.3 | 5.5 | 86.5 | 11.4 |
| 1 5 1 | 2.2971 | 39.19 | 2 | 470.6 | 8.3 | 86.8 | 11.0 |
| 2 5 3 | 2.2293 | 40.43 | 2 | 832.2 | 24.2 | 166.7 | 38.3 |
| 2 −2 5 | 2.2215 | 40.58 | 2 | 394.9 | 5.4 | 82.1 | 9.2 |
| 2 4 −1 | 2.2086 | 40.82 | 2 | 488.8 | 8.2 | 67.2 | 6.1 |
| 4 3 2 | 2.2042 | 40.91 | 2 | 529.0 | 9.5 | 72.1 | 7.0 |
| 4 −2 3 | 2.2021 | 40.95 | 2 | 579.4 | 11.4 | 93.9 | 11.9 |
| −4 3 1 | 2.2015 | 40.96 | 2 | 478.9 | 7.8 | 66.6 | 6.0 |
| 2 −1 6 | 2.1777 | 41.43 | 2 | 710.9 | 16.7 | 123.8 | 20.2 |
| 4 −3 2 | 2.0991 | 43.06 | 2 | 642.3 | 12.5 | 121.4 | 18.2 |
| 4 3 5 | 2.0927 | 43.20 | 2 | 576.5 | 10.0 | 86.0 | 9.1 |
| 2 −4 3 | 2.0696 | 43.70 | 2 | 871.5 | 22.3 | 177.3 | 37.7 |
| 2 0 7 | 2.0633 | 43.84 | 2 | 603.1 | 10.6 | 119.9 | 17.2 |
| 4 1 6 | 2.0469 | 44.21 | 2 | 983.9 | 27.7 | 201.4 | 47.7 |
| −2 4 6 | 2.0037 | 45.22 | 2 | 506.3 | 7.0 | 87.7 | 8.7 |
| −1 6 4 | 1.9751 | 45.91 | 2 | 433.4 | 4.9 | 100.4 | 11.1 |
| −1 6 1 | 1.9618 | 46.24 | 2 | 432.6 | 4.8 | 89.7 | 8.8 |
| 4 −4 1 | 1.9482 | 46.58 | 2 | 396.6 | 4.0 | 111.8 | 13.4 |
| 1 −4 4 | 1.9211 | 47.28 | 2 | 596.3 | 8.7 | 124.5 | 16.2 |
| 1 0 −7 | 1.9179 | 47.36 | 2 | 495.1 | 6.0 | 104.4 | 11.4 |
| 2 −5 2 | 1.9154 | 47.43 | 2 | 480.4 | 5.6 | 141.4 | 20.8 |
| 2 6 4 | 1.9076 | 47.63 | 2 | 555.1 | 7.4 | 136.8 | 19.4 |
| 5 1 −1 | 1.8983 | 47.88 | 2 | 720.4 | 12.4 | 177.8 | 32.4 |
| −2 2 7 | 1.8903 | 48.09 | 2 | 886.4 | 18.6 | 177.0 | 31.9 |
| 3 2 −4 | 1.8902 | 48.10 | 2 | 676.9 | 10.8 | 193.1 | 38.0 |
| 4 2 7 | 1.8862 | 48.21 | 2 | 581.3 | 7.9 | 158.1 | 25.3 |
| 0 6 6 | 1.8762 | 48.48 | 2 | 733.7 | 12.5 | 139.7 | 19.6 |
| 3 2 8 | 1.8628 | 48.85 | 2 | 351.6 | 2.8 | 87.9 | 7.7 |
| 5 3 4 | 1.8621 | 48.87 | 2 | 428.7 | 4.2 | 99.8 | 9.9 |
| 3 1 −5 | 1.8535 | 49.11 | 2 | 435.8 | 4.3 | 90.0 | 8.0 |
| 3 4 −2 | 1.8111 | 50.34 | 2 | 457.0 | 4.5 | 91.8 | 8.0 |
| −5 3 2 | 1.8077 | 50.44 | 2 | 770.6 | 12.6 | 214.0 | 43.0 |
| −3 5 5 | 1.8066 | 50.48 | 2 | 488.5 | 5.1 | 122.3 | 14.0 |
| −1 4 8 | 1.7864 | 51.09 | 2 | 327.7 | 2.2 | 92.9 | 7.9 |
| −1 1 8 | 1.7777 | 51.36 | 2 | 596.8 | 7.3 | 186.6 | 31.8 |
| −3 6 3 | 1.7571 | 52.00 | 2 | 674.9 | 9.0 | 163.9 | 24.0 |
| 0 7 4 | 1.7527 | 52.14 | 2 | 348.7 | 2.4 | 103.2 | 9.5 |
| 6 0 3 | 1.7428 | 52.46 | 2 | 504.8 | 4.9 | 169.2 | 25.2 |
| 4 −2 6 | 1.7401 | 52.55 | 2 | 252.3 | 1.2 | 121.8 | 13.0 |
| −2 5 7 | 1.7321 | 52.81 | 2 | 208.1 | 0.8 | 109.6 | 10.5 |
| 0 3 −6 | 1.7321 | 52.81 | 2 | 416.4 | 3.3 | 149.4 | 19.5 |
| 1 7 3 | 1.7262 | 53.01 | 2 | 468.2 | 4.2 | 137.0 | 16.3 |
| 1 6 −1 | 1.7258 | 53.02 | 2 | 504.2 | 4.8 | 153.2 | 20.3 |
| 1 4 9 | 1.7230 | 53.11 | 2 | 301.3 | 1.7 | 104.9 | 9.5 |
| −1 7 2 | 1.7177 | 53.29 | 2 | 497.2 | 4.6 | 103.9 | 9.3 |
| 4 3 8 | 1.7169 | 53.31 | 2 | 628.9 | 7.4 | 121.9 | 12.8 |
| 5 4 5 | 1.7132 | 53.44 | 2 | 754.9 | 10.6 | 193.1 | 31.9 |
| 3 6 6 | 1.7132 | 53.44 | 2 | 557.6 | 5.8 | 156.6 | 21.0 |
| 3 5 −1 | 1.7124 | 53.47 | 2 | 407.1 | 3.1 | 98.4 | 8.3 |
| 4 5 1 | 1.7022 | 53.81 | 2 | 380.9 | 2.7 | 146.2 | 18.1 |
| 3 −2 7 | 1.6909 | 54.20 | 2 | 663.8 | 7.9 | 154.0 | 19.8 |
| −6 1 1 | 1.6702 | 54.93 | 2 | 618.5 | 6.7 | 117.4 | 11.3 |
| −4 2 6 | 1.6567 | 55.42 | 2 | 793.4 | 10.8 | 206.6 | 34.4 |
| 0 5 −4 | 1.6455 | 55.82 | 2 | 623.4 | 6.5 | 133.1 | 14.1 |
| 6 −3 0 | 1.6143 | 57.00 | 2 | 462.3 | 3.4 | 107.3 | 8.9 |
| −4 6 1 | 1.6140 | 57.01 | 2 | 477.8 | 3.7 | 102.3 | 8.1 |
| 0 7 7 | 1.6082 | 57.24 | 2 | 683.0 | 7.4 | 178.6 | 24.4 |
| 6 −1 5 | 1.5949 | 57.76 | 2 | 642.1 | 6.4 | 131.2 | 13.0 |
| 0 0 9 | 1.5857 | 58.13 | 2 | 475.6 | 3.5 | 102.3 | 7.8 |
| 2 −7 0 | 1.5849 | 58.16 | 2 | 559.0 | 4.8 | 124.2 | 11.5 |
| 2 3 10 | 1.5778 | 58.45 | 2 | 638.8 | 6.2 | 149.9 | 16.7 |
| −1 5 9 | 1.5694 | 58.79 | 2 | 491.9 | 3.6 | 123.8 | 11.3 |
| −4 6 4 | 1.5648 | 58.98 | 2 | 512.1 | 3.9 | 102.1 | 7.6 |
| 6 −3 3 | 1.5520 | 59.51 | 2 | 759.6 | 8.4 | 186.7 | 25.2 |
| 0 4 10 | 1.5369 | 60.16 | 2 | 659.8 | 6.2 | 142.6 | 14.4 |
| 2 6 −2 | 1.5317 | 60.38 | 2 | 504.4 | 3.6 | 118.5 | 9.9 |
| 2 −1 9 | 1.5293 | 60.49 | 2 | 771.7 | 8.4 | 182.0 | 23.3 |
| 2 −5 5 | 1.5266 | 60.61 | 2 | 391.4 | 2.1 | 112.8 | 8.9 |
| 3 6 9 | 1.4954 | 62.01 | 2 | 405.4 | 2.2 | 109.2 | 8.1 |
| 4 6 8 | 1.4867 | 62.41 | 2 | 685.2 | 6.2 | 146.2 | 14.4 |
| 6 4 1 | 1.4599 | 63.69 | 2 | 701.4 | 6.2 | 158.3 | 16.4 |
| 4 5 −2 | 1.4598 | 63.70 | 2 | 573.4 | 4.1 | 128.5 | 10.8 |
| 1 8 1 | 1.4384 | 64.76 | 2 | 559.3 | 3.8 | 128.3 | 10.5 |
| −2 8 1 | 1.4366 | 64.85 | 2 | 569.6 | 3.9 | 165.1 | 17.3 |
| 4 5 10 | 1.4101 | 66.22 | 2 | 464.8 | 2.5 | 144.5 | 12.9 |
| 7 3 2 | 1.3955 | 67.01 | 2 | 405.0 | 1.8 | 131.5 | 10.5 |
| 3 5 −4 | 1.3938 | 67.10 | 2 | 400.4 | 1.8 | 123.9 | 9.3 |
| 6 5 2 | 1.3926 | 67.16 | 2 | 524.1 | 3.1 | 119.3 | 8.6 |
| −4 6 7 | 1.3850 | 67.58 | 2 | 711.1 | 5.6 | 168.0 | 17.0 |
| −6 2 5 | 1.3841 | 67.63 | 2 | 632.0 | 4.4 | 144.0 | 12.4 |
| −5 6 5 | 1.3763 | 68.07 | 2 | 433.8 | 2.0 | 123.7 | 9.1 |
| −2 5 10 | 1.3732 | 68.24 | 2 | 668.5 | 4.8 | 150.8 | 13.5 |
| 1 −6 5 | 1.3711 | 68.37 | 2 | 495.9 | 2.7 | 115.2 | 7.8 |
| 0 7 10 | 1.3657 | 68.67 | 2 | 512.7 | 2.8 | 126.2 | 9.4 |
| 1 6 11 | 1.3588 | 69.07 | 2 | 422.3 | 1.9 | 119.8 | 8.4 |
| 6 −1 8 | 1.3571 | 69.17 | 2 | 565.4 | 3.4 | 132.6 | 10.2 |
| 3 6 −3 | 1.3464 | 69.80 | 2 | 497.0 | 2.6 | 119.4 | 8.2 |

### Limits

As a test, six supercells were drawn from the harmonic phonons' own distribution of displacements, with zero-point motion. This is the rms force that the harmonic constants miss in them, as a share of the whole, at the first of 100, 300 and 600 K where it passes 40%. A large share need not shift an element's mean frequency much.

| T (K) | All atoms of F3 | Zn | Br | La | Ce | Pb |
| --- | --- | --- | --- | --- | --- | --- |
| 600 | 44% | 53% | 43% | 36% | 43% | 46% |

Texture, absorption, anomalous scattering and diffuse scattering are left out. Each ordering is periodic, so lines that come only from its order would be weaker, broader or absent in a disordered sample. The neutron pattern is the nuclei's alone, with no magnetic lines. In F3 44% of the rms force at 600 K isn't harmonic, so its values at that temperature and above are rough. No separate long-range electric term is added to the phonons, so the splitting of longitudinal from transverse optical modes is missing at Γ and rough near it.

DFT did not finish relaxing F3, so its peaks' angles, and their shifts in the learned potential's cell, are for a cell that isn't at DFT's minimum.

## Local structure and the atoms' vibrations of polymorph F3

The phonons here are calculated in the learned interatomic potential that was used for the structure search.

Total scattering and X-ray absorption fine structure see distances between atoms, blurred by vibration. Neighbours tend to move together, so the blur is less than their separate motions would give. For two atoms joined by the unit vector d, the mean square relative displacement is σ² = d·U₁·d + d·U₂·d − 2⟨(d·u₁)(d·u₂)⟩, where U is an atom's own mean square displacement and the last term is summed over all the phonons with their phases.

Polymorph F3's values are those of ordering F3-1 (P1, 60 atoms) alone. It stands for 99% of the weight at 300 K, which is its own and that of any other orderings that weren't calculated and are assigned to it. It is periodic, so disorder among the sites isn't included.

### Polymorph F3

The phonons are the learned potential's, from a supercell of 300 atoms and a mesh of 8×6×6 wave vectors. Distances are those of its static structure, with no thermal expansion.

#### Near contacts

Each row is a set of contacts that symmetry makes equal, in the first shell of its two elements. Two elements are listed if their shortest distance is within 1.25 times the larger of their nearest-neighbour distances. A shell ends at the widest gap in their distances that begins within 1.35 times the shortest. σ² is in Å². The last column is the share of the two atoms' separate motion at 300 K that their moving together removes.

| Pair | Length (Å) | In the primitive cell | σ² at 20 K | σ² at 100 K | σ² at 200 K | σ² at 300 K | σ² at 450 K | σ² at 600 K | Correlation |
| --- | --- | --- | --- | --- | --- | --- | --- | --- | --- |
| Zn–Br | 2.357 | 1 | 0.0020 | 0.0022 | 0.0030 | 0.0040 | 0.0058 | 0.0076 | 89% |
| Zn–Br | 2.373 | 1 | 0.0021 | 0.0023 | 0.0033 | 0.0045 | 0.0065 | 0.0085 | 89% |
| Zn–Br | 2.374 | 1 | 0.0021 | 0.0023 | 0.0033 | 0.0044 | 0.0064 | 0.0083 | 90% |
| Zn–Br | 2.375 | 1 | 0.0021 | 0.0023 | 0.0032 | 0.0044 | 0.0063 | 0.0082 | 88% |
| Zn–Br | 2.377 | 1 | 0.0021 | 0.0024 | 0.0035 | 0.0047 | 0.0068 | 0.0089 | 89% |
| Zn–Br | 2.382 | 1 | 0.0021 | 0.0024 | 0.0034 | 0.0047 | 0.0067 | 0.0088 | 88% |
| Zn–Br | 2.395 | 1 | 0.0022 | 0.0025 | 0.0036 | 0.0049 | 0.0071 | 0.0093 | 89% |
| Zn–Br | 2.397 | 1 | 0.0022 | 0.0025 | 0.0037 | 0.0051 | 0.0073 | 0.0096 | 86% |
| Zn–Br | 2.406 | 1 | 0.0022 | 0.0026 | 0.0037 | 0.0052 | 0.0075 | 0.0098 | 87% |
| Zn–Br | 2.412 | 1 | 0.0023 | 0.0026 | 0.0039 | 0.0054 | 0.0078 | 0.0102 | 87% |
| Zn–Br | 2.418 | 1 | 0.0023 | 0.0027 | 0.0041 | 0.0057 | 0.0082 | 0.0108 | 87% |
| Zn–Br | 2.419 | 1 | 0.0023 | 0.0028 | 0.0041 | 0.0058 | 0.0084 | 0.0110 | 86% |
| Zn–Br | 2.420 | 1 | 0.0023 | 0.0027 | 0.0040 | 0.0056 | 0.0081 | 0.0106 | 88% |
| Zn–Br | 2.432 | 1 | 0.0024 | 0.0028 | 0.0042 | 0.0058 | 0.0084 | 0.0110 | 81% |
| Zn–Br | 2.434 | 1 | 0.0024 | 0.0028 | 0.0042 | 0.0059 | 0.0086 | 0.0113 | 80% |
| Zn–Br | 2.436 | 1 | 0.0024 | 0.0029 | 0.0044 | 0.0062 | 0.0090 | 0.0119 | 82% |
| Zn–Br | 2.441 | 1 | 0.0025 | 0.0030 | 0.0046 | 0.0064 | 0.0093 | 0.0122 | 84% |
| Zn–Br | 2.464 | 1 | 0.0027 | 0.0033 | 0.0051 | 0.0072 | 0.0104 | 0.0138 | 81% |
| Zn–Br | 2.474 | 1 | 0.0027 | 0.0034 | 0.0052 | 0.0074 | 0.0108 | 0.0143 | 83% |
| Zn–Br | 2.498 | 1 | 0.0029 | 0.0037 | 0.0060 | 0.0085 | 0.0125 | 0.0165 | 79% |
| Zn–Br | 2.501 | 1 | 0.0029 | 0.0037 | 0.0060 | 0.0085 | 0.0124 | 0.0164 | 80% |
| Zn–Br | 2.520 | 1 | 0.0031 | 0.0043 | 0.0070 | 0.0101 | 0.0149 | 0.0197 | 82% |
| Zn–Br | 2.539 | 1 | 0.0033 | 0.0046 | 0.0078 | 0.0112 | 0.0165 | 0.0218 | 79% |
| Zn–Br | 2.603 | 1 | 0.0043 | 0.0076 | 0.0137 | 0.0201 | 0.0299 | 0.0397 | 69% |
| La–Br | 2.941 | 1 | 0.0022 | 0.0029 | 0.0048 | 0.0068 | 0.0100 | 0.0132 | 79% |
| La–Br | 2.946 | 1 | 0.0022 | 0.0030 | 0.0049 | 0.0070 | 0.0103 | 0.0137 | 79% |
| La–Br | 2.947 | 1 | 0.0023 | 0.0031 | 0.0051 | 0.0073 | 0.0107 | 0.0142 | 76% |
| La–Br | 2.950 | 1 | 0.0022 | 0.0030 | 0.0050 | 0.0071 | 0.0105 | 0.0139 | 78% |
| La–Br | 2.953 | 1 | 0.0022 | 0.0030 | 0.0049 | 0.0070 | 0.0103 | 0.0136 | 77% |
| La–Br | 2.968 | 1 | 0.0023 | 0.0031 | 0.0052 | 0.0075 | 0.0110 | 0.0145 | 75% |
| La–Br | 2.973 | 1 | 0.0023 | 0.0032 | 0.0053 | 0.0076 | 0.0112 | 0.0148 | 74% |
| La–Br | 2.974 | 1 | 0.0024 | 0.0033 | 0.0056 | 0.0080 | 0.0118 | 0.0156 | 73% |
| La–Br | 2.978 | 1 | 0.0024 | 0.0033 | 0.0055 | 0.0080 | 0.0117 | 0.0155 | 73% |
| La–Br | 2.996 | 1 | 0.0024 | 0.0034 | 0.0056 | 0.0081 | 0.0119 | 0.0158 | 73% |
| La–Br | 3.006 | 1 | 0.0024 | 0.0034 | 0.0057 | 0.0083 | 0.0122 | 0.0162 | 73% |
| La–Br | 3.038 | 1 | 0.0025 | 0.0036 | 0.0062 | 0.0089 | 0.0131 | 0.0174 | 70% |
| La–Br | 3.042 | 1 | 0.0025 | 0.0036 | 0.0061 | 0.0088 | 0.0130 | 0.0173 | 70% |
| La–Br | 3.044 | 1 | 0.0026 | 0.0037 | 0.0063 | 0.0091 | 0.0135 | 0.0179 | 70% |
| La–Br | 3.044 | 1 | 0.0025 | 0.0037 | 0.0063 | 0.0091 | 0.0135 | 0.0178 | 70% |
| La–Br | 3.049 | 1 | 0.0026 | 0.0038 | 0.0065 | 0.0095 | 0.0140 | 0.0186 | 70% |
| La–Br | 3.050 | 1 | 0.0026 | 0.0038 | 0.0064 | 0.0093 | 0.0137 | 0.0182 | 68% |
| La–Br | 3.052 | 1 | 0.0026 | 0.0038 | 0.0064 | 0.0093 | 0.0137 | 0.0182 | 72% |
| La–Br | 3.057 | 1 | 0.0026 | 0.0038 | 0.0064 | 0.0093 | 0.0138 | 0.0183 | 71% |
| La–Br | 3.063 | 1 | 0.0026 | 0.0038 | 0.0064 | 0.0093 | 0.0138 | 0.0183 | 68% |
| La–Br | 3.068 | 1 | 0.0026 | 0.0038 | 0.0065 | 0.0094 | 0.0139 | 0.0184 | 69% |
| La–Br | 3.071 | 1 | 0.0026 | 0.0039 | 0.0067 | 0.0097 | 0.0143 | 0.0190 | 68% |
| La–Br | 3.080 | 1 | 0.0027 | 0.0040 | 0.0069 | 0.0100 | 0.0148 | 0.0197 | 67% |
| La–Br | 3.080 | 1 | 0.0027 | 0.0042 | 0.0073 | 0.0106 | 0.0156 | 0.0208 | 66% |
| La–Br | 3.086 | 1 | 0.0026 | 0.0041 | 0.0070 | 0.0102 | 0.0150 | 0.0200 | 69% |
| La–Br | 3.093 | 1 | 0.0027 | 0.0044 | 0.0076 | 0.0111 | 0.0164 | 0.0218 | 66% |
| La–Br | 3.156 | 1 | 0.0032 | 0.0056 | 0.0100 | 0.0147 | 0.0219 | 0.0290 | 51% |
| La–Br | 3.181 | 1 | 0.0034 | 0.0060 | 0.0109 | 0.0160 | 0.0238 | 0.0316 | 48% |
| La–Br | 3.202 | 1 | 0.0035 | 0.0064 | 0.0117 | 0.0173 | 0.0257 | 0.0341 | 44% |
| La–Br | 3.259 | 1 | 0.0034 | 0.0062 | 0.0112 | 0.0165 | 0.0246 | 0.0327 | 49% |
| La–Br | 3.274 | 1 | 0.0035 | 0.0065 | 0.0119 | 0.0175 | 0.0260 | 0.0345 | 48% |
| La–Br | 3.375 | 1 | 0.0047 | 0.0112 | 0.0212 | 0.0315 | 0.0470 | 0.0626 | 18% |
| Ce–Br | 2.911 | 1 | 0.0022 | 0.0029 | 0.0048 | 0.0069 | 0.0101 | 0.0134 | 79% |
| Ce–Br | 2.917 | 1 | 0.0022 | 0.0029 | 0.0048 | 0.0069 | 0.0101 | 0.0133 | 79% |
| Ce–Br | 2.945 | 1 | 0.0024 | 0.0033 | 0.0056 | 0.0081 | 0.0119 | 0.0158 | 74% |
| Ce–Br | 2.945 | 1 | 0.0023 | 0.0032 | 0.0054 | 0.0078 | 0.0115 | 0.0152 | 74% |
| Ce–Br | 2.951 | 1 | 0.0025 | 0.0035 | 0.0059 | 0.0086 | 0.0126 | 0.0168 | 74% |
| Ce–Br | 2.971 | 1 | 0.0025 | 0.0035 | 0.0060 | 0.0086 | 0.0127 | 0.0168 | 72% |
| Ce–Br | 2.983 | 1 | 0.0024 | 0.0035 | 0.0058 | 0.0084 | 0.0124 | 0.0164 | 72% |
| Ce–Br | 3.008 | 1 | 0.0025 | 0.0035 | 0.0059 | 0.0086 | 0.0127 | 0.0168 | 71% |
| Ce–Br | 3.021 | 1 | 0.0025 | 0.0038 | 0.0065 | 0.0094 | 0.0138 | 0.0184 | 70% |
| Ce–Br | 3.027 | 1 | 0.0026 | 0.0038 | 0.0066 | 0.0095 | 0.0141 | 0.0187 | 72% |
| Ce–Br | 3.030 | 1 | 0.0026 | 0.0039 | 0.0067 | 0.0097 | 0.0143 | 0.0189 | 69% |
| Ce–Br | 3.046 | 1 | 0.0026 | 0.0039 | 0.0066 | 0.0096 | 0.0142 | 0.0188 | 68% |
| Ce–Br | 3.060 | 1 | 0.0027 | 0.0044 | 0.0077 | 0.0112 | 0.0165 | 0.0219 | 68% |
| Ce–Br | 3.219 | 1 | 0.0033 | 0.0061 | 0.0110 | 0.0162 | 0.0241 | 0.0320 | 49% |
| Ce–Br | 3.352 | 1 | 0.0049 | 0.0116 | 0.0220 | 0.0327 | 0.0489 | 0.0651 | 16% |
| Ce–Br | 3.448 | 1 | 0.0062 | 0.0176 | 0.0341 | 0.0508 | 0.0759 | 0.1012 | −6% |
| Pb–Br | 2.826 | 1 | 0.0022 | 0.0032 | 0.0054 | 0.0078 | 0.0114 | 0.0152 | 87% |
| Pb–Br | 2.828 | 1 | 0.0021 | 0.0030 | 0.0051 | 0.0073 | 0.0108 | 0.0143 | 79% |
| Pb–Br | 2.833 | 1 | 0.0023 | 0.0034 | 0.0058 | 0.0084 | 0.0123 | 0.0164 | 80% |
| Pb–Br | 2.833 | 1 | 0.0022 | 0.0032 | 0.0055 | 0.0080 | 0.0118 | 0.0156 | 83% |
| Pb–Br | 2.839 | 1 | 0.0023 | 0.0033 | 0.0057 | 0.0083 | 0.0122 | 0.0162 | 86% |
| Pb–Br | 2.847 | 1 | 0.0023 | 0.0036 | 0.0062 | 0.0090 | 0.0133 | 0.0177 | 85% |
| Pb–Br | 2.849 | 1 | 0.0022 | 0.0032 | 0.0054 | 0.0078 | 0.0115 | 0.0153 | 78% |
| Pb–Br | 2.850 | 1 | 0.0022 | 0.0034 | 0.0059 | 0.0086 | 0.0127 | 0.0168 | 83% |
| Pb–Br | 2.851 | 1 | 0.0024 | 0.0037 | 0.0064 | 0.0094 | 0.0139 | 0.0184 | 78% |
| Pb–Br | 2.858 | 1 | 0.0024 | 0.0037 | 0.0065 | 0.0095 | 0.0140 | 0.0186 | 77% |
| Pb–Br | 2.861 | 1 | 0.0022 | 0.0033 | 0.0057 | 0.0082 | 0.0121 | 0.0160 | 78% |
| Pb–Br | 2.865 | 1 | 0.0023 | 0.0038 | 0.0066 | 0.0096 | 0.0142 | 0.0189 | 81% |
| Pb–Br | 2.915 | 1 | 0.0026 | 0.0044 | 0.0079 | 0.0116 | 0.0171 | 0.0228 | 77% |
| Pb–Br | 2.938 | 1 | 0.0028 | 0.0049 | 0.0089 | 0.0131 | 0.0194 | 0.0258 | 72% |
| Pb–Br | 2.940 | 1 | 0.0027 | 0.0047 | 0.0084 | 0.0124 | 0.0184 | 0.0244 | 67% |
| Pb–Br | 2.943 | 1 | 0.0027 | 0.0047 | 0.0084 | 0.0123 | 0.0183 | 0.0243 | 68% |
| Pb–Br | 2.945 | 1 | 0.0028 | 0.0050 | 0.0091 | 0.0133 | 0.0198 | 0.0263 | 71% |
| Pb–Br | 2.962 | 1 | 0.0028 | 0.0051 | 0.0093 | 0.0136 | 0.0203 | 0.0269 | 65% |

Where a shell is narrow, a measurement sees its thermal σ² and the static variance of its lengths added together. By kind, and split at any gap of over 0.2 Å, these are:

| Pair | Contacts in the primitive cell | Mean length (Å) | Static variance (Å²) | Thermal σ² at 20 K (Å²) | At 300 K | Range of lengths (Å) | Range of σ² at 300 K |
| --- | --- | --- | --- | --- | --- | --- | --- |
| Zn–Br | 24 | 2.435 | 0.0036 | 0.0025 | 0.0067 | 2.357 to 2.603 | 0.0040 to 0.0201 |
| La–Br | 32 | 3.062 | 0.0104 | 0.0027 | 0.0106 | 2.941 to 3.375 | 0.0068 to 0.0315 |
| Ce–Br | 16 | 3.052 | 0.0226 | 0.0029 | 0.0133 | 2.911 to 3.448 | 0.0069 to 0.0508 |
| Pb–Br | 18 | 2.877 | 0.0022 | 0.0024 | 0.0099 | 2.826 to 2.962 | 0.0073 to 0.0136 |

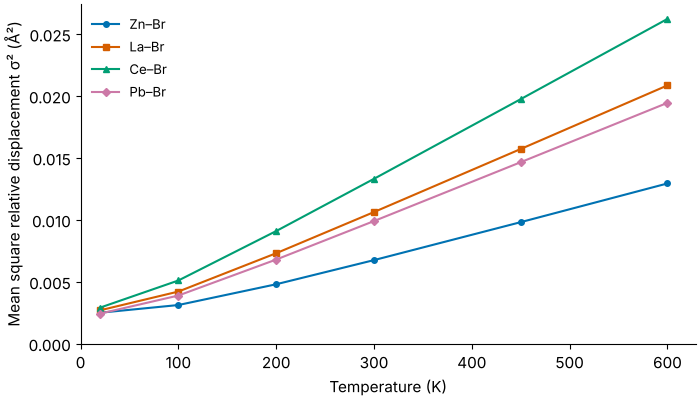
The mean σ² of each kind of near contact in F3. A stiff bond has a small value that rises slowly.

#### Pair distribution

Every pair within 13.5 Å adds a Gaussian of variance σ² at its distance. With ρᵢⱼ(r) the pairs of two elements per Å and per atom, each counted from both of its atoms, ρ the atoms per Å³ and w an element's weight, G(r) = Σ wᵢ·wⱼ·ρᵢⱼ(r)/(⟨w⟩²·r) − 4πr·ρ. Here ρ = 1/29.844. For X-rays w is taken as the atomic number, and for neutrons it is the natural element's scattering length in pymatgen's table. At 300 K, in 1/Å²:

| r (Å) | X-rays | neutrons |
| --- | --- | --- |
| 1.20 | −0.51 | −0.51 |
| 1.30 | −0.55 | −0.55 |
| 1.40 | −0.59 | −0.59 |
| 1.50 | −0.63 | −0.63 |
| 1.60 | −0.67 | −0.67 |
| 1.70 | −0.72 | −0.72 |
| 1.80 | −0.76 | −0.76 |
| 1.90 | −0.80 | −0.80 |
| 2.00 | −0.84 | −0.84 |
| 2.10 | −0.88 | −0.88 |
| 2.20 | −0.90 | −0.90 |
| 2.30 | −0.61 | −0.51 |
| 2.40 | −0.12 | 0.14 |
| 2.50 | −0.52 | −0.36 |
| 2.60 | −0.90 | −0.86 |
| 2.70 | −0.71 | −0.78 |
| 2.80 | 0.25 | −0.05 |
| 2.90 | 1.31 | 0.81 |
| 3.00 | 1.49 | 1.03 |
| 3.10 | 0.76 | 0.46 |
| 3.20 | 0.11 | −0.11 |
| 3.30 | −0.02 | −0.18 |
| 3.40 | 0.13 | 0.12 |
| 3.50 | 0.40 | 0.64 |
| 3.60 | 0.66 | 1.13 |
| 3.70 | 0.77 | 1.38 |
| 3.80 | 0.68 | 1.32 |
| 3.90 | 0.42 | 1.00 |
| 4.00 | 0.15 | 0.64 |
| 4.10 | −0.06 | 0.35 |
| 4.20 | −0.25 | 0.06 |
| 4.30 | −0.45 | −0.23 |
| 4.40 | −0.64 | −0.51 |
| 4.50 | −0.78 | −0.75 |
| 4.60 | −0.78 | −0.89 |
| 4.70 | −0.68 | −0.93 |
| 4.80 | −0.62 | −0.94 |
| 4.90 | −0.56 | −0.89 |
| 5.00 | −0.34 | −0.76 |
| 5.10 | −0.02 | −0.56 |
| 5.20 | 0.21 | −0.38 |
| 5.30 | 0.20 | −0.31 |
| 5.40 | 0.02 | −0.30 |
| 5.50 | −0.03 | −0.15 |
| 5.60 | 0.23 | 0.24 |
| 5.70 | 0.65 | 0.71 |
| 5.80 | 0.89 | 0.95 |
| 5.90 | 0.80 | 0.84 |
| 6.00 | 0.49 | 0.52 |
| 6.10 | 0.18 | 0.22 |
| 6.20 | 0.02 | 0.05 |
| 6.30 | −0.01 | 0.00 |
| 6.40 | −0.01 | −0.03 |
| 6.50 | −0.02 | −0.06 |
| 6.60 | 0.02 | −0.02 |
| 6.70 | 0.17 | 0.16 |
| 6.80 | 0.36 | 0.41 |
| 6.90 | 0.44 | 0.56 |
| 7.00 | 0.30 | 0.49 |
| 7.10 | −0.04 | 0.22 |
| 7.20 | −0.43 | −0.13 |
| 7.30 | −0.70 | −0.38 |
| 7.40 | −0.75 | −0.45 |
| 7.50 | −0.57 | −0.29 |
| 7.60 | −0.22 | 0.00 |
| 7.70 | 0.14 | 0.27 |
| 7.80 | 0.35 | 0.37 |
| 7.90 | 0.36 | 0.25 |
| 8.00 | 0.26 | 0.02 |

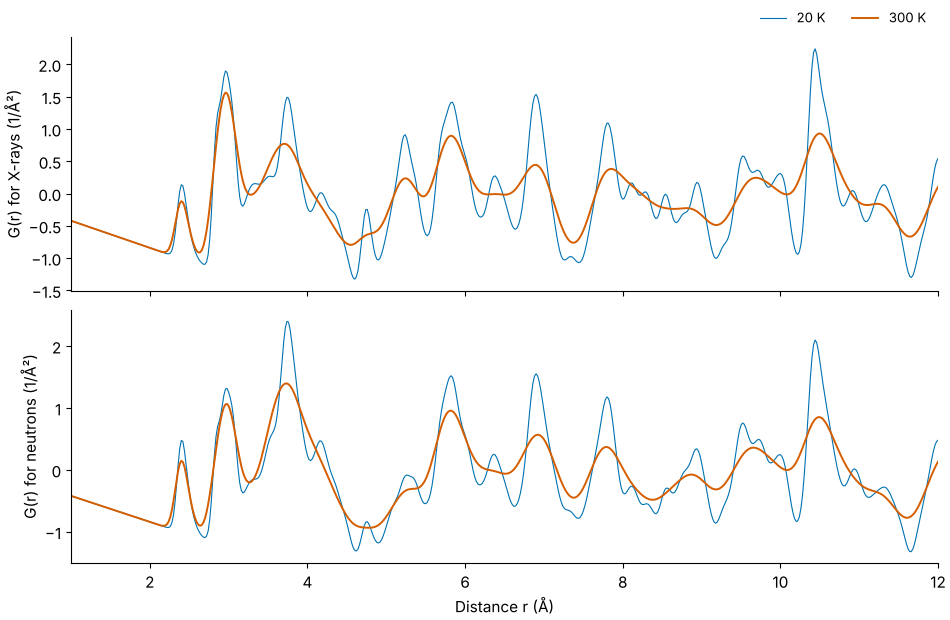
The reduced pair distribution function of F3 at 20 and 300 K, weighted for X-rays and for neutrons. The peaks' widths come from harmonic vibration alone, with no instrument's blur.

#### Kinetic energies and isotopes

An atom's kinetic energy K is half of its share of every mode's energy, and its mean force constant is its mass times its mean square angular frequency. K exceeds the classical 3kT/2 by an amount that, when hot, goes as the force constant over the mass, so among one element's sites the stiffest draws the heavy isotopes most. Modes too soft to count elsewhere are given their classical energy here. For a nominal isotope one unit heavier than the element's mean mass m, whether or not it has one, ln β = (K/kT − 3/2)/(m + 1), to first order in the mass. For the first site below at 300 K that is (40.810/25.852 − 1.5)/(65.38 + 1) = 1.18×10⁻³. Between two phases at equilibrium the difference of their 1000 ln β is the vibrational part of the fractionation, per thousand. In the heaviest elements the nucleus's size matters more.

| Element | Atoms | Nearest neighbour (Å) | K at 20 K (meV) | K at 300 K | K at 600 K | Force constant (N/m) | 1000 ln β at 300 K | At 600 K |
| --- | --- | --- | --- | --- | --- | --- | --- | --- |
| Zn | 1 | 2.375 | 13.801 | 40.810 | 78.585 | 107 | 1.18 | 0.30 |
| Zn | 1 | 2.382 | 13.205 | 40.681 | 78.520 | 100 | 1.11 | 0.28 |
| Zn | 1 | 2.357 | 13.708 | 40.795 | 78.578 | 106 | 1.18 | 0.30 |
| Zn | 1 | 2.373 | 13.174 | 40.682 | 78.520 | 100 | 1.11 | 0.28 |
| Zn | 1 | 2.374 | 13.832 | 40.807 | 78.584 | 107 | 1.18 | 0.30 |
| Zn | 1 | 2.377 | 12.706 | 40.607 | 78.483 | 96 | 1.07 | 0.27 |
| Br | 1 | 2.911 | 8.946 | 39.579 | 77.959 | 51 | 0.38 | 0.10 |
| Br | 1 | 2.833 | 9.491 | 39.688 | 78.013 | 58 | 0.44 | 0.11 |
| Br | 1 | 2.375 | 9.975 | 39.877 | 78.111 | 70 | 0.53 | 0.13 |
| Br | 1 | 2.971 | 8.907 | 39.548 | 77.943 | 49 | 0.37 | 0.09 |
| Br | 1 | 2.420 | 10.183 | 39.882 | 78.112 | 71 | 0.53 | 0.13 |
| Br | 1 | 2.498 | 10.072 | 39.798 | 78.069 | 65 | 0.49 | 0.12 |
| Br | 1 | 2.839 | 9.086 | 39.625 | 77.982 | 54 | 0.40 | 0.10 |
| Br | 1 | 2.501 | 10.789 | 39.934 | 78.138 | 74 | 0.55 | 0.14 |
| Br | 1 | 3.006 | 10.258 | 39.761 | 78.050 | 63 | 0.47 | 0.12 |
| Br | 1 | 3.044 | 9.918 | 39.696 | 78.017 | 59 | 0.44 | 0.11 |
| Br | 1 | 2.373 | 10.075 | 39.933 | 78.139 | 74 | 0.55 | 0.14 |
| Br | 1 | 2.434 | 9.928 | 39.804 | 78.073 | 66 | 0.49 | 0.12 |
| Br | 1 | 2.382 | 10.096 | 39.928 | 78.136 | 74 | 0.55 | 0.14 |
| Br | 1 | 2.943 | 9.288 | 39.631 | 77.985 | 54 | 0.41 | 0.10 |
| Br | 1 | 2.938 | 9.015 | 39.584 | 77.961 | 51 | 0.39 | 0.10 |
| Br | 1 | 2.858 | 9.473 | 39.679 | 78.009 | 57 | 0.43 | 0.11 |
| Br | 1 | 2.357 | 9.975 | 39.898 | 78.122 | 72 | 0.54 | 0.14 |
| Br | 1 | 2.978 | 8.894 | 39.552 | 77.945 | 49 | 0.37 | 0.09 |
| Br | 1 | 2.395 | 10.231 | 39.911 | 78.127 | 73 | 0.54 | 0.14 |
| Br | 1 | 2.464 | 10.209 | 39.845 | 78.093 | 68 | 0.51 | 0.13 |
| Br | 1 | 2.826 | 9.246 | 39.651 | 77.995 | 56 | 0.42 | 0.11 |
| Br | 1 | 2.474 | 10.778 | 39.942 | 78.142 | 74 | 0.56 | 0.14 |
| Br | 1 | 2.996 | 10.211 | 39.755 | 78.047 | 62 | 0.47 | 0.12 |
| Br | 1 | 2.983 | 9.984 | 39.709 | 78.024 | 59 | 0.45 | 0.11 |
| Br | 1 | 2.377 | 9.794 | 39.885 | 78.115 | 71 | 0.53 | 0.13 |
| Br | 1 | 2.436 | 10.004 | 39.818 | 78.080 | 67 | 0.50 | 0.13 |
| Br | 1 | 2.419 | 10.156 | 39.857 | 78.100 | 69 | 0.52 | 0.13 |
| Br | 1 | 2.947 | 9.098 | 39.611 | 77.975 | 53 | 0.40 | 0.10 |
| Br | 1 | 2.915 | 8.937 | 39.585 | 77.962 | 51 | 0.39 | 0.10 |
| Br | 1 | 2.851 | 9.337 | 39.659 | 77.999 | 56 | 0.42 | 0.11 |
| Br | 1 | 2.412 | 10.608 | 39.931 | 78.137 | 74 | 0.55 | 0.14 |
| Br | 1 | 2.945 | 8.939 | 39.557 | 77.947 | 50 | 0.37 | 0.09 |
| Br | 1 | 2.374 | 10.293 | 39.946 | 78.145 | 75 | 0.56 | 0.14 |
| Br | 1 | 2.441 | 10.297 | 39.876 | 78.109 | 70 | 0.52 | 0.13 |
| Br | 1 | 2.847 | 9.199 | 39.632 | 77.986 | 55 | 0.41 | 0.10 |
| Br | 1 | 2.406 | 10.032 | 39.858 | 78.101 | 69 | 0.52 | 0.13 |
| Br | 1 | 3.008 | 10.211 | 39.752 | 78.046 | 62 | 0.47 | 0.12 |
| Br | 1 | 3.030 | 9.849 | 39.685 | 78.012 | 58 | 0.43 | 0.11 |
| Br | 1 | 2.397 | 10.233 | 39.883 | 78.113 | 71 | 0.53 | 0.13 |
| Br | 1 | 2.432 | 9.972 | 39.816 | 78.079 | 66 | 0.50 | 0.13 |
| Br | 1 | 2.418 | 10.116 | 39.850 | 78.096 | 69 | 0.51 | 0.13 |
| Br | 1 | 2.940 | 9.238 | 39.624 | 77.981 | 54 | 0.40 | 0.10 |
| La | 1 | 2.941 | 10.360 | 39.858 | 78.099 | 120 | 0.30 | 0.08 |
| La | 1 | 2.947 | 10.350 | 39.856 | 78.099 | 120 | 0.30 | 0.08 |
| La | 1 | 2.950 | 10.191 | 39.826 | 78.083 | 116 | 0.29 | 0.07 |
| La | 1 | 2.946 | 10.296 | 39.836 | 78.089 | 118 | 0.29 | 0.07 |
| Ce | 1 | 2.911 | 10.017 | 39.796 | 78.068 | 114 | 0.28 | 0.07 |
| Ce | 1 | 2.917 | 10.145 | 39.826 | 78.083 | 117 | 0.29 | 0.07 |
| Pb | 1 | 2.833 | 5.991 | 39.159 | 77.747 | 63 | 0.07 | 0.02 |
| Pb | 1 | 2.849 | 5.999 | 39.154 | 77.745 | 62 | 0.07 | 0.02 |
| Pb | 1 | 2.839 | 5.984 | 39.157 | 77.746 | 63 | 0.07 | 0.02 |
| Pb | 1 | 2.851 | 6.005 | 39.157 | 77.746 | 63 | 0.07 | 0.02 |
| Pb | 1 | 2.826 | 5.947 | 39.152 | 77.744 | 62 | 0.07 | 0.02 |
| Pb | 1 | 2.828 | 6.114 | 39.174 | 77.755 | 65 | 0.07 | 0.02 |

### Limits

As a test, six supercells were drawn from the harmonic phonons' own distribution of displacements, with zero-point motion. This is the rms force that the harmonic constants miss in them, as a share of the whole, at the first of 100, 300 and 600 K where it passes 40%. A large share need not shift an element's mean frequency much.

| T (K) | All atoms of F3 | Zn | Br | La | Ce | Pb |
| --- | --- | --- | --- | --- | --- | --- |
| 600 | 44% | 53% | 43% | 36% | 43% | 46% |

The motion is harmonic, so the peaks are symmetric. These values have no error bar of their own. The potential has no spins, so magnetic order, its heat capacity and its coupling to the lattice are left out. In F3 44% of the rms force at 600 K isn't harmonic, so its values at that temperature and above are rough. No separate long-range electric term is added to the phonons, so the splitting of longitudinal from transverse optical modes is missing at Γ and rough near it.

## Optical properties of La2CeZn3Pb3Br21 in polymorph F3

Values are for ordering F3-1 (P1) alone. It stands for 99% of this polymorph's weight at 300 K, which includes any orderings that have no DFT of their own.

#### Set-up

The cell has 60 atoms, and these vectors in Å, which fix the axes x, y and z and all fractional coordinates: a₁ = (10.4864, 0.0000, 0.0000); a₂ = (0.0261, 12.1980, 0.0000); a₃ = (3.2934, 5.9356, 14.1973). The ground state is that of r²SCAN+rVV10 in VASP, at 600 eV on a 2×2×2 mesh, with 530 valence electrons. A Hubbard U − J of 7.1 eV on the f shell of Ce is added, as calculated in VASP for this composition, from linear response, and the structure is kept as it was relaxed, without a U and with the relaxation's own spins. The spins are parallel, as in the relaxation, which need not be the lowest order. Another run from that start ended 0.04 eV per cell lower, at E0 = -1200.01820 eV, so this one has probably filled other orbitals of an open shell than the lowest state does.

```
       N       E                     dE             d eps       ncg     rms          rms(c)
DAV:   1     0.742894587434E+04    0.74289E+04   -0.21842E+05 15690   0.325E+03
DAV:   2     0.207841802511E+04   -0.53505E+04   -0.47572E+04 13215   0.859E+02
DAV:   3    -0.324932123092E+03   -0.24034E+04   -0.22218E+04 16065   0.474E+02
DAV:   4    -0.112327083513E+04   -0.79834E+03   -0.71694E+03 20505   0.297E+02
DAV:   5    -0.127872091072E+04   -0.15545E+03   -0.14891E+03 20700   0.153E+02
DAV:   6    -0.130580574606E+04   -0.27085E+02   -0.26428E+02 21120   0.565E+01    0.586E+01
DAV:   7    -0.119364516790E+04    0.11216E+03   -0.93247E+01 18000   0.815E+01    0.414E+01
DAV:   8    -0.119693302485E+04   -0.32879E+01   -0.43977E+01 20655   0.286E+01    0.384E+01
DAV:   9    -0.119675345307E+04    0.17957E+00   -0.11017E+01 20865   0.155E+01    0.280E+01
DAV:  10    -0.119538699360E+04    0.13665E+01   -0.50973E+00 20700   0.896E+00    0.188E+01
DAV:  11    -0.119807384561E+04   -0.26869E+01   -0.52880E+01 20175   0.799E+00    0.265E+01
DAV:  12    -0.119806308417E+04    0.10761E-01   -0.19760E+00 20280   0.644E+00    0.301E+01
DAV:  13    -0.119813999448E+04   -0.76910E-01   -0.25601E-01 21120   0.242E+00    0.318E+01
DAV:  14    -0.119815429298E+04   -0.14299E-01   -0.13515E+00 20670   0.143E+00    0.312E+01
DAV:  15    -0.119815642603E+04   -0.21330E-02   -0.35762E-02 20310   0.613E-01    0.308E+01
DAV:  16    -0.119843497681E+04   -0.27855E+00   -0.31306E-01 20610   0.961E-01    0.298E+01
DAV:  17    -0.119786677257E+04    0.56820E+00   -0.40284E+00 19905   0.385E+00    0.254E+01
DAV:  18    -0.119634198531E+04    0.15248E+01   -0.20945E+00 19590   0.458E+00    0.181E+01
DAV:  19    -0.119609934732E+04    0.24264E+00   -0.25312E+00 20670   0.267E+00    0.928E+00
DAV:  20    -0.119716834674E+04   -0.10690E+01   -0.26129E-01 21030   0.196E+00    0.926E+00
DAV:  21    -0.119858122939E+04   -0.14129E+01   -0.48622E-01 20880   0.395E+00    0.940E+00
DAV:  22    -0.119883314534E+04   -0.25192E+00   -0.67462E-01 19980   0.355E+00    0.109E+01
DAV:  23    -0.119889874938E+04   -0.65604E-01   -0.11509E+00 20895   0.162E+00    0.109E+01
DAV:  24    -0.119901562980E+04   -0.11688E+00   -0.42327E-01 19305   0.126E+00    0.961E+00
DAV:  25    -0.119933265884E+04   -0.31703E+00   -0.56760E-01 20190   0.136E+00    0.694E+00
DAV:  26    -0.119955601949E+04   -0.22336E+00   -0.17955E-01 21090   0.945E-01    0.469E+00
DAV:  27    -0.119965090986E+04   -0.94890E-01   -0.34262E-02 20895   0.587E-01    0.416E+00
DAV:  28    -0.119982168930E+04   -0.17078E+00   -0.92359E-02 19710   0.772E-01    0.343E+00
DAV:  29    -0.119990832457E+04   -0.86635E-01   -0.18846E-01 19845   0.101E+00    0.277E+00
DAV:  30    -0.119993714035E+04   -0.28816E-01   -0.17780E-01 19785   0.861E-01    0.193E+00
DAV:  31    -0.119994577712E+04   -0.86368E-02   -0.81713E-02 20460   0.570E-01    0.129E+00
DAV:  32    -0.119994865745E+04   -0.28803E-02   -0.19192E-02 20595   0.501E-01    0.116E+00
DAV:  33    -0.119994266830E+04    0.59891E-02   -0.40332E-02 20355   0.473E-01    0.143E+00
DAV:  34    -0.119994795723E+04   -0.52889E-02   -0.24507E-02 18405   0.324E-01    0.154E+00
DAV:  35    -0.119995751228E+04   -0.95550E-02   -0.50957E-03 18840   0.237E-01    0.157E+00
DAV:  36    -0.119996907828E+04   -0.11566E-01   -0.46094E-03 19425   0.373E-01    0.151E+00
DAV:  37    -0.119997335234E+04   -0.42741E-02   -0.10810E-02 19935   0.298E-01    0.151E+00
DAV:  38    -0.119997402409E+04   -0.67175E-03   -0.12539E-02 15465   0.184E-01    0.149E+00
DAV:  39    -0.119997405477E+04   -0.30680E-04   -0.22030E-03 12810   0.957E-02    0.150E+00
DAV:  40    -0.119997428493E+04   -0.23016E-03   -0.11589E-03 11835   0.675E-02    0.152E+00
DAV:  41    -0.119997457127E+04   -0.28634E-03   -0.15326E-02 16755   0.196E-01    0.158E+00
DAV:  42    -0.119997521677E+04   -0.64551E-03   -0.49648E-03 15120   0.115E-01    0.165E+00
DAV:  43    -0.119997516645E+04    0.50319E-04   -0.20486E-04 10950   0.510E-02    0.166E+00
DAV:  44    -0.119997540245E+04   -0.23600E-03   -0.16065E-03 10065   0.707E-02    0.168E+00
DAV:  45    -0.119997488217E+04    0.52028E-03   -0.42391E-03 12480   0.843E-02    0.171E+00
DAV:  46    -0.119997411539E+04    0.76678E-03   -0.71984E-03 12555   0.118E-01    0.177E+00
DAV:  47    -0.119997419605E+04   -0.80652E-04   -0.21412E-03 11865   0.723E-02    0.179E+00
DAV:  48    -0.119997418870E+04    0.73491E-05   -0.37200E-04 10140   0.396E-02    0.180E+00
DAV:  49    -0.119997442863E+04   -0.23993E-03   -0.16150E-03  9945   0.673E-02    0.177E+00
DAV:  50    -0.119997510405E+04   -0.67542E-03   -0.61227E-03 11220   0.947E-02    0.172E+00
DAV:  51    -0.119997484618E+04    0.25787E-03   -0.85200E-04 10725   0.654E-02    0.174E+00
DAV:  52    -0.119997271381E+04    0.21324E-02   -0.11031E-03 11160   0.707E-02    0.177E+00
DAV:  53    -0.119996502608E+04    0.76877E-02   -0.46365E-02 17565   0.294E-01    0.197E+00
DAV:  54    -0.119996273183E+04    0.22942E-02   -0.35296E-02 17880   0.235E-01    0.198E+00
DAV:  55    -0.119995828083E+04    0.44510E-02   -0.23373E-02 16635   0.181E-01    0.210E+00
DAV:  56    -0.119995597392E+04    0.23069E-02   -0.11402E-02 15855   0.143E-01    0.221E+00
DAV:  57    -0.119993451022E+04    0.21464E-01   -0.45501E+00 17355   0.248E+00    0.688E-01
DAV:  58    -0.119997450830E+04   -0.39998E-01   -0.32949E-01 19335   0.115E+00    0.500E-01
DAV:  59    -0.119997660490E+04   -0.20966E-02   -0.16551E-02 19365   0.269E-01    0.498E-01
DAV:  60    -0.119997664507E+04   -0.40174E-04   -0.10220E-03 13290   0.810E-02    0.497E-01
DAV:  61    -0.119997665881E+04   -0.13740E-04   -0.11947E-04 11295   0.366E-02
   1 F= -.11999767E+04 E0= -.11999767E+04  d E =-.477277E-28  mag=     2.0001
```

Its density was then held while many empty bands were found on other meshes. ε₂ is the sum of the squared dipoles of all the vertical transitions at each energy, broadened by Gaussians of 0.1 eV, since tetrahedra need too much memory in so large a cell. This treats electrons and holes as independent, so it has no excitons, no local fields and no transitions that need a phonon. These are the optical run's main settings.

```
ENCUT = 600
NBANDS = 758
ISMEAR = 0
SIGMA = 0.1
ISPIN = 2
LDAU = True
LDAUL = -1 -1 -1 3 -1
LDAUU = 0.0 0.0 0.0 7.1 0.0
METAGGA = R2SCAN
LUSE_VDW = True
BPARAM = 11.95
CPARAM = 0.0093
ICHARG = 11
LOPTICS = True
OMEGAMAX = 120
NEDOS = 12001
CSHIFT = 1e-06
```

#### Convergence

On the 1×1×1 mesh VASP's real part begins with the static tensor:

```
  frequency dependent      REAL DIELECTRIC FUNCTION (independent particle, no local field effects) density-density
     E(ev)        X           Y           Z
    0.000000    4.597751    4.674845    4.632190
```

On the 2×2×1 mesh VASP's real part begins with the static tensor:

```
  frequency dependent      REAL DIELECTRIC FUNCTION (independent particle, no local field effects) density-density
     E(ev)        X           Y           Z
    0.000000    4.549498    4.676380    4.644444
```

| Mesh | Distinct points | Bands | Complete to (eV) | Least direct gap (eV) | ε₁(0) along x | Along y | Along z | Mean |
| --- | --- | --- | --- | --- | --- | --- | --- | --- |
| 1×1×1 | 1 | 780 | 23.23 | 3.594 | 4.597 | 4.674 | 4.632 | 4.634 |
| 2×2×1 | 4 | 780 | 23.17 | 3.543 | 4.549 | 4.676 | 4.644 | 4.623 |

A run is complete up to its top band's lowest level, measured from the valence top. VASP rounds the number of bands up to suit its processors, so two meshes can have unlike numbers. The finer mesh is the one used from here on. As a check, the static limit was also summed directly from the dipoles at the mesh's points, as ε = 1 + (8π e²/V) Σ w r²/ΔE, where r² is the squared dipole as a mean over x, y and z, with e² = 14.400 eV Å, V = 1816.02 Å³ and w each point's weight with its spins. That gives 4.623, against 4.623 from VASP. Up to 21 eV, where both runs are complete, this sum is 4.549 on the coarser mesh and 4.537 on the finer. The table shows how this sum and the oscillator strengths build up with the transitions' energy.

| Up to (eV) | ε₁(0) so far | Electrons' worth of strength |
| --- | --- | --- |
| 4 | 1.059 | 1.16 |
| 5 | 1.707 | 19.08 |
| 6 | 2.430 | 47.51 |
| 7 | 2.914 | 74.25 |
| 8 | 3.211 | 96.08 |
| 9 | 3.451 | 118.93 |
| 10 | 3.684 | 146.60 |
| 11 | 3.895 | 177.15 |
| 12 | 4.085 | 210.22 |
| 14 | 4.307 | 258.76 |
| 16 | 4.407 | 287.90 |
| 18 | 4.466 | 310.28 |
| 20 | 4.510 | 331.30 |
| 22 | 4.569 | 365.38 |
| 24 | 4.597 | 384.45 |
| 26 | 4.605 | 391.25 |
| 28 | 4.609 | 395.42 |
| 30 | 4.612 | 398.42 |
| all | 4.623 | 416.06 |

A complete set of bands would give about the cell's 530 electrons, so 114 are missing, all in transitions above 23.17 eV. One electron's strength at the energy ΔE adds (4π e² ħ²/mV)/ΔE² = 0.76 eV²/ΔE² to the static permittivity. So the permittivity here is too low, by at most 114 × 0.76/23.17² = 0.16, and by less as far as those transitions lie higher.

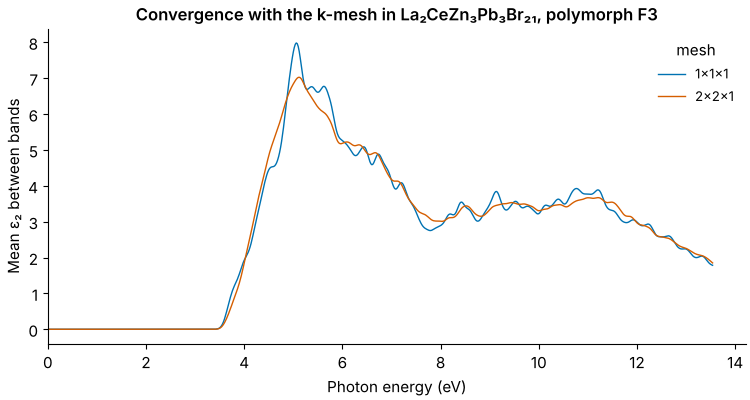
The mean ε₂ of transitions between bands on each k-mesh, as calculated, with no shift and no further smoothing.

#### The gap

The band edges were sought on the finer mesh and in a further run at the held density, at Γ and at the points where the band edges lay without a U. These are VASP's levels in eV round the gap, where the edges and the least direct gap lie.

```
 spin component 1
 k-point     1 :       0.0000    0.5000    0.0000
  band No.  band energies     occupation
    265       0.7582      1.00000
    266       0.8168      1.00000
    267       4.3599      0.00000
    268       4.3866      0.00000
```

So r²SCAN+rVV10+U has the valence top at (0, 0.5, 0), spin 1 and the conduction bottom at (0, 0.5, 0), spin 1, and its gap is 4.3599 − 0.8168 = 3.543 eV. The least direct gap is 3.543 eV, at (0, 0.5, 0), spin 1.

A semilocal functional tends to make gaps too narrow, so the levels were calculated again in the hybrid HSE06, with no U. A gap needs fewer k-points than a spectrum does. It was run at 500 eV on a 2×1×1 mesh, with the points where the band edges lay without a U added at no weight where the mesh lacks them. r²SCAN+U was run first with the same settings and no rVV10, to give the starting orbitals and a gap to compare with.

```
 spin component 1
 k-point     1 :       0.0000    0.0000    0.0000
  band No.  band energies     occupation
    265       0.7378      1.00000
    266       0.7884      1.00000
    267       4.3711      0.00000
    268       4.3792      0.00000
 k-point     2 :       0.5000    0.0000    0.0000
  band No.  band energies     occupation
    265       0.7366      1.00000
    266       0.7496      1.00000
    267       4.3734      0.00000
    268       4.3897      0.00000
 spin component 2
 k-point     1 :       0.0000    0.0000    0.0000
  band No.  band energies     occupation
    263       0.7369      1.00000
    264       0.7851      1.00000
    265       4.3713      0.00000
    266       4.3823      0.00000
 k-point     2 :       0.5000    0.0000    0.0000
  band No.  band energies     occupation
    263       0.7317      1.00000
    264       0.7483      1.00000
    265       4.3742      0.00000
    266       4.3911      0.00000
```

Its gap is 4.3711 − 0.7884 = 3.583 eV, and its least direct gap among these few points 3.583 eV. The hybrid then took these settings and cycles.

```
ENCUT = 500
NBANDS = 345
ISPIN = 2
GGA = PE
LHFCALC = True
HFSCREEN = 0.20787
PRECFOCK = Fast
```

```
       N       E                     dE             d eps       ncg     rms          rms(c)
DAV:   1    -0.253185608567E+03   -0.25319E+03   -0.20227E+01  4680   0.442E+01    0.423E+00
DAV:   2    -0.253350491354E+03   -0.16488E+00   -0.33103E+00  5520   0.975E+00    0.364E+00
DAV:   3    -0.253210502328E+03    0.13999E+00   -0.36121E-01  5160   0.344E+00    0.271E+00
DAV:   4    -0.253160563351E+03    0.49939E-01   -0.14781E-01  5160   0.207E+00    0.199E+00
DAV:   5    -0.253144917362E+03    0.15646E-01   -0.47439E-02  4530   0.107E+00    0.153E+00
DAV:   6    -0.253139516623E+03    0.54007E-02   -0.18427E-02  3855   0.661E-01    0.110E+00
DAV:   7    -0.253137612173E+03    0.19045E-02   -0.57965E-03  3000   0.416E-01    0.826E-01
DAV:   8    -0.253136899454E+03    0.71272E-03   -0.22426E-03  2730   0.354E-01    0.638E-01
DAV:   9    -0.253136692802E+03    0.20665E-03   -0.12320E-03  2460   0.300E-01
   1 F= -.25313669E+03 E0= -.25313669E+03  d E =-.806959E-44  mag=     2.0000
```

These are its levels at every point that was run.

```
 spin component 1
 k-point     1 :       0.0000    0.0000    0.0000
  band No.  band energies     occupation
    265       0.3799      1.00000
    266       0.4266      1.00000
    267       4.7098      0.00000
    268       4.7596      0.00000
 k-point     2 :       0.5000    0.0000    0.0000
  band No.  band energies     occupation
    265       0.3513      1.00000
    266       0.4147      1.00000
    267       4.7604      0.00000
    268       4.7757      0.00000
 spin component 2
 k-point     1 :       0.0000    0.0000    0.0000
  band No.  band energies     occupation
    263       0.3194      1.00000
    264       0.3542      1.00000
    265       4.7481      0.00000
    266       4.7709      0.00000
 k-point     2 :       0.5000    0.0000    0.0000
  band No.  band energies     occupation
    263       0.3281      1.00000
    264       0.3441      1.00000
    265       4.7697      0.00000
    266       4.7946      0.00000
```

The valence top lies at Γ in spin 1 and the conduction bottom at Γ in spin 1, so the gap is 4.7098 − 0.4266 = 4.283 eV. Among these points the least direct gap is 4.283 eV, at Γ. At the same settings the hybrid thus changes the gap by +0.700 eV. Those settings, with no rVV10, a lower cutoff and fewer points, take the gap from r²SCAN+rVV10+U's 3.543 to 3.583 eV, which no error bar here covers. Against the gap of the spectrum's own bands, HSE06's lies 4.2832 − 3.5431 = 0.7401 eV higher. Moving all their empty levels up by that puts their least direct gap at 3.543 + 0.740 = 4.28 eV.

These are the gaps within each spin, from the levels of those two runs.

| Spin | r²SCAN+U (eV) | HSE06 (eV) | Change |
| --- | --- | --- | --- |
| 1 | 3.583 | 4.283 | +0.700 |
| 2 | 3.586 | 4.394 | +0.808 |

For an error bar both were run again on a 1×1×1 mesh. First r²SCAN+U, then HSE06:

```
 spin component 1
 k-point     1 :       0.0000    0.0000    0.0000
  band No.  band energies     occupation
    265       0.7389      1.00000
    266       0.7893      1.00000
    267       4.3734      0.00000
    268       4.3825      0.00000
```

```
 spin component 1
 k-point     2 :       0.5000    0.0000    0.0000
  band No.  band energies     occupation
    265       0.3454      1.00000
    266       0.4153      1.00000
    267       4.7518      0.00000
    268       4.7682      0.00000
 spin component 1
 k-point     1 :       0.0000    0.0000    0.0000
  band No.  band energies     occupation
    265       0.3309      1.00000
    266       0.3870      1.00000
    267       4.7105      0.00000
    268       4.7580      0.00000
```

Here the gaps are 4.3734 − 0.7893 = 3.584 eV and 4.7105 − 0.4153 = 4.295 eV, so the hybrid's change is +0.711 eV. HSE06's gaps on the two meshes differ by |4.2832 − 4.2952| = 0.0120 eV.

Heavy atoms' orbitals make up part of the band edges, so r²SCAN+U was also run with spinors and spin–orbit coupling, self-consistently on a 1×1×1 mesh with the points where the band edges lay without a U added, and with the spins along z. These are the edges without the coupling, and then with it, where each level holds one electron.

```
 spin component 1
 k-point     1 :       0.0000    0.0000    0.0000
  band No.  band energies     occupation
    265       0.7382      1.00000
    266       0.7864      1.00000
    267       4.3686      0.00000
    268       4.3812      0.00000
```

```
 k-point     1 :       0.0000    0.0000    0.0000
  band No.  band energies     occupation
    527       0.7914      1.00000
    528       0.7929      1.00000
    529       0.8764      1.00000
    530       0.8774      1.00000
    531       4.0444      0.00000
    532       4.0463      0.00000
    533       4.0814      0.00000
    534       4.0831      0.00000
 k-point     2 :       0.5000    0.0000    0.0000
  band No.  band energies     occupation
    527       0.7673      1.00000
    528       0.7689      1.00000
    529       0.8258      1.00000
    530       0.8271      1.00000
    531       4.0177      0.00000
    532       4.0184      0.00000
    533       4.0961      0.00000
    534       4.0973      0.00000
```

The gap goes from 4.3686 − 0.7864 = 3.582 eV to 4.0177 − 0.8774 = 3.140 eV, a change of -0.442 eV. Added to HSE06's gap, that gives 3.84 eV. The spectrum below leaves the coupling out.

#### Which transitions are allowed

A transition's oscillator strength along an axis is f = ΔE |r|² / (ħ²/2m), with r the dipole between its two states, read from VASP's file WAVEDER. It is added up over degenerate levels, for one spin. ħ²/2m is 3.810 eV Å². Here and below, physical constants are CODATA's. V1 is the highest filled band and C1 the lowest empty one. Here a transition counts as allowed if f reaches 0.05 along some axis, as forbidden if it stays under 0.001, and as weak in between. These are the lowest at the points of the further run, among those from at most the 11 highest filled bands to at most the 7 lowest empty ones, with r²SCAN+rVV10+U's own energies.

At (0, 0.5, 0):

| ΔE (eV) | Spin | From | To | r² along x, y, z (Å²) | f along x | f along y | f along z | Kind |
| --- | --- | --- | --- | --- | --- | --- | --- | --- |
| 3.543 | 1 | V1 (Br p 90%) | C1 (La f 81%) | 0.0004, 0.0000, 0.0000 | 0.0004 | 0.0000 | 0.0000 | forbidden |
| 3.552 | 2 | V1 (Br p 90%) | C1 (La f 84%) | 0.0015, 0.0000, 0.0002 | 0.0014 | 0.0000 | 0.0002 | weak |
| 3.570 | 1 | V1 (Br p 90%) | C2 (La f 91%) | 0.0138, 0.0017, 0.0039 | 0.0129 | 0.0015 | 0.0036 | weak |
| 3.576 | 2 | V1 (Br p 90%) | C2 (La f 92%) | 0.0087, 0.0022, 0.0031 | 0.0082 | 0.0021 | 0.0029 | weak |
| 3.581 | 1 | V1 (Br p 90%) | C3 (La f 91%) | 0.0084, 0.0005, 0.0000 | 0.0079 | 0.0005 | 0.0000 | weak |
| 3.588 | 2 | V1 (Br p 90%) | C3 (La f 93%) | 0.0075, 0.0004, 0.0001 | 0.0071 | 0.0003 | 0.0001 | weak |
| 3.590 | 1 | V1 (Br p 90%) | C4+5 (La f 92%) | 0.0011, 0.0014, 0.0055 | 0.0010 | 0.0013 | 0.0052 | weak |
| 3.594 | 2 | V1 (Br p 90%) | C4 (La f 91%) | 0.0004, 0.0013, 0.0020 | 0.0004 | 0.0012 | 0.0019 | weak |
| 3.597 | 2 | V1 (Br p 90%) | C5 (La f 94%) | 0.0012, 0.0004, 0.0025 | 0.0012 | 0.0004 | 0.0024 | weak |
| 3.602 | 1 | V1 (Br p 90%) | C6 (La f 95%) | 0.0001, 0.0001, 0.0015 | 0.0001 | 0.0001 | 0.0014 | weak |
| 3.602 | 1 | V2 (Br p 88%) | C1 (La f 81%) | 0.0000, 0.0011, 0.0001 | 0.0001 | 0.0010 | 0.0001 | weak |
| 3.608 | 2 | V2 (Br p 88%) | C1 (La f 84%) | 0.0001, 0.0009, 0.0004 | 0.0001 | 0.0009 | 0.0004 | forbidden |

At (0.5, 0, 0):

| ΔE (eV) | Spin | From | To | r² along x, y, z (Å²) | f along x | f along y | f along z | Kind |
| --- | --- | --- | --- | --- | --- | --- | --- | --- |
| 3.634 | 1 | V1 (Br p 89%) | C1 (La f 90%) | 0.0000, 0.0049, 0.0000 | 0.0000 | 0.0047 | 0.0000 | weak |
| 3.637 | 2 | V1 (Br p 89%) | C1 (La f 91%) | 0.0001, 0.0034, 0.0001 | 0.0001 | 0.0032 | 0.0001 | weak |
| 3.646 | 1 | V1 (Br p 89%) | C2 (La f 84%) | 0.0018, 0.0186, 0.0031 | 0.0018 | 0.0178 | 0.0030 | weak |
| 3.648 | 2 | V1 (Br p 89%) | C2 (La f 83%) | 0.0013, 0.0205, 0.0026 | 0.0012 | 0.0196 | 0.0025 | weak |
| 3.652 | 1 | V2 (Br p 89%) | C1 (La f 90%) | 0.0094, 0.0109, 0.0005 | 0.0090 | 0.0104 | 0.0004 | weak |
| 3.654 | 1 | V1 (Br p 89%) | C3 (La f 93%) | 0.0041, 0.0003, 0.0000 | 0.0040 | 0.0003 | 0.0000 | weak |
| 3.656 | 2 | V1 (Br p 89%) | C3 (La f 93%) | 0.0037, 0.0002, 0.0000 | 0.0036 | 0.0002 | 0.0000 | weak |
| 3.656 | 2 | V2 (Br p 89%) | C1 (La f 91%) | 0.0090, 0.0123, 0.0006 | 0.0086 | 0.0118 | 0.0005 | weak |
| 3.664 | 1 | V2 (Br p 89%) | C2 (La f 84%) | 0.0001, 0.0035, 0.0008 | 0.0001 | 0.0034 | 0.0007 | weak |
| 3.665 | 1 | V1 (Br p 89%) | C4 (La f 91%) | 0.0011, 0.0022, 0.0003 | 0.0010 | 0.0021 | 0.0003 | weak |
| 3.667 | 2 | V2 (Br p 89%) | C2 (La f 83%) | 0.0000, 0.0023, 0.0012 | 0.0000 | 0.0022 | 0.0012 | weak |
| 3.669 | 2 | V1 (Br p 89%) | C4 (La f 93%) | 0.0006, 0.0007, 0.0004 | 0.0006 | 0.0007 | 0.0004 | forbidden |

At Γ:

| ΔE (eV) | Spin | From | To | r² along x, y, z (Å²) | f along x | f along y | f along z | Kind |
| --- | --- | --- | --- | --- | --- | --- | --- | --- |
| 3.594 | 1 | V1 (Br p 94%) | C1 (La f 88%) | 0.0182, 0.0086, 0.0038 | 0.0172 | 0.0081 | 0.0036 | weak |
| 3.597 | 1 | V1 (Br p 94%) | C2 (La f 83%) | 0.0014, 0.0044, 0.0013 | 0.0013 | 0.0041 | 0.0013 | weak |
| 3.597 | 2 | V1 (Br p 94%) | C1 (La f 90%) | 0.0163, 0.0069, 0.0027 | 0.0154 | 0.0066 | 0.0026 | weak |
| 3.605 | 2 | V1 (Br p 94%) | C2 (La f 85%) | 0.0051, 0.0076, 0.0014 | 0.0048 | 0.0072 | 0.0013 | weak |
| 3.622 | 1 | V1 (Br p 94%) | C3 (La f 89%) | 0.0107, 0.0047, 0.0005 | 0.0102 | 0.0044 | 0.0004 | weak |
| 3.626 | 1 | V1 (Br p 94%) | C4 (La f 93%) | 0.0020, 0.0027, 0.0000 | 0.0019 | 0.0026 | 0.0000 | weak |
| 3.628 | 2 | V1 (Br p 94%) | C3+4 (La f 92%) | 0.0099, 0.0057, 0.0005 | 0.0094 | 0.0054 | 0.0005 | weak |
| 3.632 | 1 | V1 (Br p 94%) | C5 (La f 94%) | 0.0025, 0.0016, 0.0000 | 0.0024 | 0.0015 | 0.0000 | weak |
| 3.635 | 2 | V1 (Br p 94%) | C5 (La f 94%) | 0.0024, 0.0015, 0.0000 | 0.0023 | 0.0014 | 0.0000 | weak |
| 3.643 | 1 | V1 (Br p 94%) | C6 (La f 95%) | 0.0007, 0.0006, 0.0000 | 0.0006 | 0.0006 | 0.0000 | forbidden |
| 3.643 | 1 | V2 (Br p 90%) | C1 (La f 88%) | 0.0049, 0.0146, 0.0032 | 0.0047 | 0.0139 | 0.0031 | weak |
| 3.645 | 2 | V2 (Br p 90%) | C1 (La f 90%) | 0.0023, 0.0115, 0.0047 | 0.0022 | 0.0110 | 0.0045 | weak |

The lowest transition, at (0, 0.5, 0), goes from Br p 90% to La f 81%. It is forbidden. None of the transitions listed is allowed.

#### The spectrum

These are rows of VASP's imaginary part, every 0.1 eV and then every 0.5, on the 2×2×1 mesh, from just under the gap, before any shift.

```
  frequency dependent IMAGINARY DIELECTRIC FUNCTION (independent particle, no local field effects) density-density
     E(ev)      X         Y         Z
    3.300000    0.000015    0.000006    0.000005
    3.400000    0.001729    0.000901    0.000771
    3.500000    0.038392    0.024782    0.021867
    3.600000    0.226576    0.180724    0.152172
    3.700000    0.581436    0.512610    0.413293
    3.800000    0.990588    0.841964    0.797521
    3.900000    1.384437    1.221021    1.252649
    4.000000    1.923325    1.813507    1.810537
    4.100000    2.430625    2.445591    2.483406
    4.200000    2.793860    3.353875    3.123790
    4.300000    3.319509    4.274319    3.575111
    4.400000    3.804497    4.916316    4.104214
    4.500000    4.449238    5.569152    4.500288
    4.600000    5.114999    5.850323    4.811369
    4.700000    5.590949    6.209123    5.217505
    4.800000    5.890290    6.682394    5.789197
    4.900000    6.276615    6.945444    6.419503
    5.000000    6.503460    7.099212    6.878365
    5.100000    6.797378    6.946450    7.346456
    5.200000    6.722795    6.517792    7.399277
    5.300000    6.377664    6.022881    7.452640
    5.400000    6.148968    5.848538    7.240871
    5.500000    6.003986    5.912315    6.654825
    5.600000    5.922935    5.748773    6.516853
    5.700000    6.021888    5.512810    6.261716
    5.800000    5.774118    5.474989    5.623362
    5.900000    5.321359    5.294862    5.139009
    6.000000    4.958107    5.418169    5.185553
    6.100000    4.675696    5.529129    5.464174
    6.200000    4.577582    5.309241    5.548300
    6.300000    4.545028    5.349937    5.497485
    6.400000    4.508435    5.482154    5.301628
    6.500000    4.240228    5.569294    4.937816
    6.600000    4.174614    5.674324    4.799142
    6.700000    4.318558    5.560784    4.833145
    6.800000    4.355781    5.144261    4.544345
    6.900000    4.089817    4.700314    4.372844
    7.000000    3.931835    4.417553    4.177553
    7.100000    3.971471    4.113500    4.295448
    7.200000    3.877979    3.892896    4.332312
    7.300000    3.588892    3.822461    3.871457
    7.400000    3.377861    3.713839    3.529668
    7.500000    3.280295    3.510944    3.319581
    7.600000    3.077007    3.333722    3.315309
    7.700000    3.062978    3.290890    3.183365
    7.800000    3.060911    3.169472    2.959492
    7.900000    3.079571    3.044049    2.924865
    8.000000    3.163051    3.003637    2.864806
    8.100000    3.161907    3.123101    2.837794
    8.200000    3.166284    3.285180    2.878448
    8.300000    3.293592    3.202874    2.959644
    8.400000    3.540875    3.259914    3.177301
    8.500000    3.555844    3.488696    3.260485
    8.600000    3.488200    3.339753    3.321162
    8.700000    3.436227    3.106730    3.139799
    8.800000    3.426885    2.958203    3.061548
    8.900000    3.489692    3.018902    3.068640
    9.000000    3.732999    3.035155    3.231654
    9.100000    3.822345    3.059031    3.436565
    9.200000    3.563537    3.105989    3.746602
    9.300000    3.512337    3.088492    3.895939
    9.400000    3.474691    3.251507    3.862527
    9.500000    3.428863    3.267519    3.856849
    9.600000    3.325168    3.143857    3.979117
    9.700000    3.336082    3.205249    3.933965
    9.800000    3.518398    3.249672    3.602898
    9.900000    3.484821    3.308378    3.369612
   10.000000    3.391551    3.116945    3.404314
   10.100000    3.418165    3.070326    3.527970
   10.200000    3.445176    3.144657    3.530964
   10.300000    3.390186    3.240709    3.710189
   10.400000    3.456310    3.311243    3.643371
   10.500000    3.401359    3.391574    3.532597
   10.600000    3.396134    3.431922    3.458323
   10.700000    3.533321    3.503630    3.560409
   10.800000    3.576314    3.575852    3.633370
   10.900000    3.689032    3.584430    3.598981
   11.000000    3.837608    3.629301    3.525830
   11.100000    3.796223    3.727705    3.436919
   11.200000    3.751482    3.831947    3.434589
   11.300000    3.666751    3.721837    3.436763
   11.400000    3.541525    3.664873    3.391627
   11.500000    3.548676    3.755636    3.301486
   11.600000    3.542031    3.564190    3.208919
   11.700000    3.335366    3.299411    3.117858
   11.800000    3.187401    3.190142    3.086007
   11.900000    3.121928    3.185276    3.044972
   12.000000    2.918463    3.169953    2.813622
   12.100000    2.820153    3.147370    2.747267
   12.200000    2.801238    3.085854    2.718948
   12.300000    2.716909    2.892470    2.663315
   12.400000    2.618753    2.642658    2.576772
   12.500000    2.629465    2.566456    2.524545
   12.600000    2.589931    2.583181    2.459244
   12.700000    2.557357    2.543410    2.389747
   12.800000    2.413413    2.374020    2.374334
   12.900000    2.240633    2.313098    2.344927
   13.000000    2.218979    2.329236    2.222395
   13.100000    2.193972    2.156160    2.169353
   13.200000    2.110727    2.108380    2.072260
   13.300000    2.035534    2.136192    2.015272
   13.400000    1.999916    2.076138    1.937021
   13.500000    1.997770    1.870695    1.822388
   14.000000    1.548141    1.456401    1.581874
   14.500000    1.343334    1.293631    1.313650
   15.000000    1.195022    1.109281    1.128016
   15.500000    1.060703    0.961580    0.987893
   16.000000    0.907968    0.866041    0.882805
   16.500000    0.819829    0.749993    0.782690
   17.000000    0.807098    0.748476    0.771652
   17.500000    0.795106    0.724575    0.760538
   18.000000    0.820614    0.684950    0.747218
   18.500000    0.709401    0.610883    0.667403
   19.000000    0.618678    0.667776    0.645783
   19.500000    0.608415    0.606751    0.576249
   20.000000    0.882664    0.647203    0.784580
   20.500000    0.982327    0.825338    0.898298
   21.000000    0.930509    0.881780    0.881690
   21.500000    0.978865    1.338868    1.060351
   22.000000    0.824190    1.105682    0.815966
   22.500000    0.856254    0.639281    0.917152
   23.000000    0.357160    0.446070    0.392230
```

Every transition under 30 eV was moved up by the 0.740 eV that brings the gap to HSE06's, with its dipole kept, and ε₁ was found again. That takes the mean static permittivity from 4.62 to 4.27, with principal values from 4.18 to 4.33.

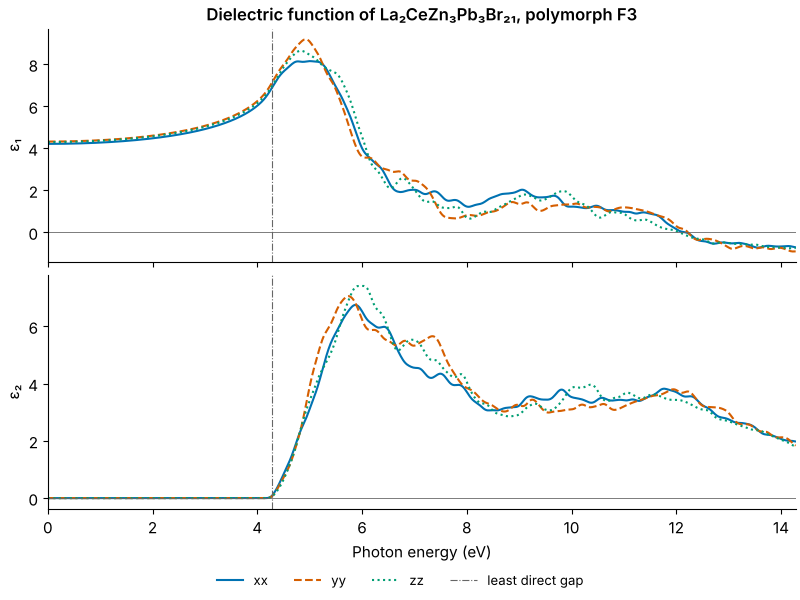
The real (top) and imaginary (bottom) diagonal parts of the dielectric tensor from independent transitions in r²SCAN+rVV10+U, moved up by 0.74 eV to HSE06's gap, smoothed by 0.05 eV.

The table gives the tensor that results, in the axes above, each value as a mean over 0.02 eV. The complex index is n + ik = √ε, the absorption coefficient is α = 4πk/λ, and the reflectance face on is |(√ε − 1)/(√ε + 1)|². In the table n, k and α are those of the mean of the tensor's diagonal, and R is the mean over its three principal polarisations.

| Energy (eV) | ε₁ xx | ε₁ yy | ε₁ zz | ε₁ xy | ε₁ xz | ε₁ yz | ε₂ xx | ε₂ yy | ε₂ zz | ε₂ xy | ε₂ xz | ε₂ yz | n | k | α (1/µm) | R (%) |
| --- | --- | --- | --- | --- | --- | --- | --- | --- | --- | --- | --- | --- | --- | --- | --- | --- |
| 0.0 | 4.21 | 4.32 | 4.29 | 0.04 | -0.05 | 0.01 | 0.00 | 0.00 | 0.00 | 0.00 | 0.00 | 0.00 | 2.067 | 0.000 | 0.00 | 12.1 |
| 0.5 | 4.23 | 4.34 | 4.31 | 0.04 | -0.05 | 0.01 | 0.00 | 0.00 | 0.00 | 0.00 | 0.00 | 0.00 | 2.071 | 0.000 | 0.00 | 12.2 |
| 1.0 | 4.27 | 4.38 | 4.36 | 0.04 | -0.05 | 0.01 | 0.00 | 0.00 | 0.00 | 0.00 | 0.00 | 0.00 | 2.083 | 0.000 | 0.00 | 12.3 |
| 1.5 | 4.35 | 4.47 | 4.44 | 0.04 | -0.05 | 0.01 | 0.00 | 0.00 | 0.00 | 0.00 | 0.00 | 0.00 | 2.102 | 0.000 | 0.00 | 12.6 |
| 2.0 | 4.47 | 4.60 | 4.57 | 0.05 | -0.06 | 0.01 | 0.00 | 0.00 | 0.00 | 0.00 | 0.00 | 0.00 | 2.132 | 0.000 | 0.00 | 13.1 |
| 2.5 | 4.65 | 4.79 | 4.75 | 0.05 | -0.06 | 0.01 | 0.00 | 0.00 | 0.00 | 0.00 | 0.00 | 0.00 | 2.175 | 0.000 | 0.00 | 13.7 |
| 3.0 | 4.91 | 5.07 | 5.02 | 0.06 | -0.07 | 0.02 | 0.00 | 0.00 | 0.00 | 0.00 | 0.00 | 0.00 | 2.236 | 0.000 | 0.00 | 14.6 |
| 3.3 | 5.13 | 5.30 | 5.24 | 0.07 | -0.08 | 0.02 | 0.00 | 0.00 | 0.00 | 0.00 | 0.00 | 0.00 | 2.286 | 0.000 | 0.00 | 15.3 |
| 3.4 | 5.22 | 5.39 | 5.33 | 0.07 | -0.08 | 0.02 | 0.00 | 0.00 | 0.00 | 0.00 | 0.00 | 0.00 | 2.305 | 0.000 | 0.00 | 15.6 |
| 3.5 | 5.31 | 5.49 | 5.43 | 0.07 | -0.09 | 0.02 | 0.00 | 0.00 | 0.00 | 0.00 | 0.00 | 0.00 | 2.326 | 0.000 | 0.00 | 15.9 |
| 3.6 | 5.42 | 5.61 | 5.54 | 0.08 | -0.09 | 0.02 | 0.00 | 0.00 | 0.00 | 0.00 | 0.00 | 0.00 | 2.350 | 0.000 | 0.00 | 16.2 |
| 3.7 | 5.54 | 5.73 | 5.66 | 0.08 | -0.09 | 0.02 | 0.00 | 0.00 | 0.00 | 0.00 | 0.00 | 0.00 | 2.376 | 0.000 | 0.00 | 16.6 |
| 3.8 | 5.68 | 5.88 | 5.80 | 0.09 | -0.10 | 0.02 | 0.00 | 0.00 | 0.00 | 0.00 | 0.00 | 0.00 | 2.405 | 0.000 | 0.00 | 17.0 |
| 3.9 | 5.83 | 6.05 | 5.96 | 0.10 | -0.11 | 0.02 | 0.00 | 0.00 | 0.00 | 0.00 | 0.00 | 0.00 | 2.438 | 0.000 | 0.00 | 17.5 |
| 4.0 | 6.02 | 6.24 | 6.14 | 0.10 | -0.11 | 0.03 | 0.00 | 0.00 | 0.00 | 0.00 | 0.00 | 0.00 | 2.476 | 0.000 | 0.00 | 18.0 |
| 4.1 | 6.25 | 6.48 | 6.36 | 0.11 | -0.13 | 0.03 | 0.00 | 0.00 | 0.00 | 0.00 | 0.00 | 0.00 | 2.522 | 0.000 | 0.00 | 18.7 |
| 4.2 | 6.55 | 6.78 | 6.65 | 0.12 | -0.14 | 0.04 | 0.00 | 0.00 | 0.00 | 0.00 | 0.00 | 0.00 | 2.581 | 0.000 | 0.00 | 19.5 |
| 4.3 | 6.96 | 7.21 | 7.04 | 0.15 | -0.17 | 0.05 | 0.13 | 0.09 | 0.08 | -0.02 | -0.02 | 0.03 | 2.659 | 0.019 | 0.83 | 20.6 |
| 4.4 | 7.37 | 7.65 | 7.46 | 0.22 | -0.19 | 0.01 | 0.42 | 0.36 | 0.30 | 0.00 | -0.04 | 0.05 | 2.738 | 0.066 | 2.94 | 21.6 |
| 4.5 | 7.66 | 7.97 | 7.86 | 0.24 | -0.20 | -0.02 | 0.83 | 0.72 | 0.63 | 0.08 | -0.08 | 0.02 | 2.801 | 0.129 | 5.91 | 22.5 |
| 4.6 | 7.87 | 8.32 | 8.18 | 0.19 | -0.19 | -0.05 | 1.22 | 1.05 | 1.07 | 0.13 | -0.14 | -0.02 | 2.857 | 0.194 | 9.06 | 23.4 |
| 4.7 | 8.10 | 8.72 | 8.48 | 0.15 | -0.08 | -0.05 | 1.68 | 1.56 | 1.56 | 0.10 | -0.17 | -0.11 | 2.917 | 0.275 | 13.08 | 24.3 |
| 4.8 | 8.14 | 8.97 | 8.66 | 0.23 | -0.09 | 0.08 | 2.26 | 2.18 | 2.22 | 0.03 | -0.02 | -0.23 | 2.955 | 0.376 | 18.28 | 25.1 |
| 4.9 | 8.10 | 9.22 | 8.62 | 0.45 | -0.22 | 0.30 | 2.64 | 2.96 | 2.89 | 0.12 | -0.14 | -0.16 | 2.978 | 0.475 | 23.57 | 25.7 |
| 5.0 | 8.17 | 9.12 | 8.44 | 0.47 | -0.06 | 0.44 | 3.11 | 3.93 | 3.41 | 0.54 | -0.15 | 0.07 | 2.986 | 0.584 | 29.57 | 26.3 |
| 5.1 | 8.12 | 8.72 | 8.31 | 0.08 | -0.20 | 0.32 | 3.59 | 4.66 | 3.89 | 0.74 | -0.04 | 0.41 | 2.974 | 0.680 | 35.16 | 26.8 |
| 5.2 | 8.11 | 8.32 | 8.04 | -0.27 | -0.22 | -0.07 | 4.17 | 5.32 | 4.37 | 0.67 | -0.25 | 0.52 | 2.961 | 0.780 | 41.11 | 27.4 |
| 5.3 | 7.87 | 7.67 | 7.83 | -0.48 | -0.12 | -0.37 | 4.86 | 5.80 | 4.67 | 0.35 | -0.26 | 0.21 | 2.925 | 0.874 | 46.94 | 27.7 |
| 5.4 | 7.40 | 7.27 | 7.69 | -0.36 | -0.09 | -0.20 | 5.43 | 6.03 | 5.05 | 0.14 | -0.30 | -0.10 | 2.891 | 0.952 | 52.09 | 28.0 |
| 5.5 | 6.92 | 6.84 | 7.61 | -0.36 | -0.04 | -0.05 | 5.77 | 6.52 | 5.50 | 0.16 | -0.32 | -0.02 | 2.862 | 1.036 | 57.75 | 28.5 |
| 5.6 | 6.50 | 6.15 | 7.30 | -0.53 | 0.10 | -0.10 | 6.13 | 6.85 | 6.20 | -0.05 | -0.39 | -0.04 | 2.817 | 1.134 | 64.38 | 29.0 |
| 5.7 | 5.95 | 5.46 | 6.75 | -0.29 | 0.26 | -0.09 | 6.44 | 7.06 | 6.71 | -0.44 | -0.18 | -0.11 | 2.748 | 1.226 | 70.81 | 29.3 |
| 5.8 | 5.37 | 4.65 | 6.14 | 0.16 | 0.09 | -0.01 | 6.69 | 7.03 | 7.18 | -0.31 | -0.04 | -0.29 | 2.664 | 1.308 | 76.89 | 29.6 |
| 5.9 | 4.62 | 3.95 | 5.25 | 0.10 | 0.05 | 0.35 | 6.78 | 6.74 | 7.44 | 0.02 | -0.22 | -0.23 | 2.547 | 1.371 | 81.99 | 29.6 |
| 6.0 | 3.96 | 3.56 | 4.58 | -0.08 | 0.27 | 0.38 | 6.54 | 6.21 | 7.39 | -0.06 | -0.15 | 0.07 | 2.435 | 1.378 | 83.80 | 28.9 |
| 6.1 | 3.65 | 3.56 | 3.76 | 0.06 | 0.18 | 0.31 | 6.20 | 5.86 | 7.41 | -0.23 | 0.00 | 0.25 | 2.356 | 1.377 | 85.12 | 28.3 |
| 6.2 | 3.41 | 3.53 | 3.11 | 0.23 | 0.18 | 0.08 | 6.09 | 5.87 | 6.84 | -0.08 | 0.01 | 0.32 | 2.287 | 1.371 | 86.14 | 27.9 |
| 6.3 | 3.19 | 3.21 | 2.95 | 0.19 | 0.17 | 0.04 | 5.92 | 5.85 | 6.55 | 0.01 | 0.07 | 0.17 | 2.233 | 1.368 | 87.32 | 27.5 |
| 6.4 | 2.97 | 3.01 | 2.52 | 0.19 | 0.18 | 0.10 | 6.01 | 5.58 | 6.41 | 0.03 | 0.18 | 0.21 | 2.176 | 1.379 | 89.43 | 27.4 |
| 6.5 | 2.44 | 2.99 | 2.09 | 0.24 | -0.01 | 0.05 | 5.92 | 5.50 | 5.91 | 0.11 | 0.37 | 0.25 | 2.098 | 1.377 | 90.71 | 27.0 |
| 6.6 | 2.02 | 2.84 | 2.13 | 0.17 | -0.32 | 0.04 | 5.51 | 5.36 | 5.29 | 0.22 | 0.23 | 0.27 | 2.025 | 1.330 | 88.99 | 25.9 |
| 6.7 | 1.92 | 2.94 | 2.50 | 0.06 | -0.30 | -0.07 | 5.09 | 5.33 | 5.10 | 0.23 | -0.06 | 0.34 | 2.022 | 1.279 | 86.85 | 25.0 |
| 6.8 | 1.93 | 2.77 | 2.61 | 0.00 | -0.12 | -0.14 | 4.75 | 5.53 | 5.36 | 0.16 | -0.07 | 0.16 | 2.024 | 1.288 | 88.80 | 25.1 |
| 6.9 | 2.02 | 2.45 | 2.35 | 0.05 | -0.20 | 0.08 | 4.62 | 5.41 | 5.53 | 0.08 | 0.07 | 0.17 | 1.992 | 1.302 | 91.03 | 25.1 |
| 7.0 | 2.04 | 2.48 | 2.04 | 0.14 | -0.33 | 0.03 | 4.53 | 5.29 | 5.53 | 0.14 | -0.10 | 0.48 | 1.969 | 1.300 | 92.22 | 25.0 |
| 7.1 | 1.95 | 2.38 | 1.69 | 0.11 | -0.26 | -0.33 | 4.56 | 5.44 | 5.41 | 0.20 | -0.18 | 0.52 | 1.939 | 1.324 | 95.29 | 25.3 |
| 7.2 | 1.78 | 2.19 | 1.42 | 0.13 | -0.30 | -0.49 | 4.35 | 5.51 | 5.09 | 0.26 | -0.27 | 0.24 | 1.883 | 1.323 | 96.53 | 25.2 |
| 7.3 | 1.90 | 1.90 | 1.49 | 0.05 | -0.18 | -0.42 | 4.17 | 5.65 | 4.80 | 0.35 | -0.43 | 0.07 | 1.863 | 1.308 | 96.74 | 24.7 |
| 7.4 | 1.98 | 1.40 | 1.44 | -0.04 | -0.01 | -0.30 | 4.26 | 5.65 | 4.86 | 0.36 | -0.44 | 0.02 | 1.842 | 1.336 | 100.22 | 25.2 |
| 7.5 | 1.79 | 0.90 | 1.17 | -0.16 | 0.11 | -0.31 | 4.38 | 5.34 | 4.65 | 0.37 | -0.40 | 0.11 | 1.767 | 1.356 | 103.04 | 25.5 |
| 7.6 | 1.50 | 0.70 | 1.17 | -0.26 | 0.22 | -0.40 | 4.22 | 4.85 | 4.43 | 0.23 | -0.28 | 0.00 | 1.697 | 1.326 | 102.11 | 25.0 |
| 7.7 | 1.51 | 0.68 | 1.14 | -0.20 | 0.23 | -0.33 | 3.96 | 4.52 | 4.26 | 0.12 | -0.19 | -0.07 | 1.658 | 1.280 | 99.92 | 24.0 |
| 7.8 | 1.56 | 0.65 | 1.27 | -0.13 | 0.25 | -0.34 | 3.94 | 4.24 | 4.20 | 0.13 | -0.04 | -0.08 | 1.651 | 1.251 | 98.87 | 23.4 |
| 7.9 | 1.38 | 0.72 | 1.04 | -0.14 | 0.06 | -0.36 | 3.96 | 3.97 | 4.40 | 0.12 | 0.07 | -0.18 | 1.626 | 1.263 | 101.13 | 23.6 |
| 8.0 | 1.20 | 0.83 | 0.63 | -0.06 | -0.08 | -0.20 | 3.71 | 3.84 | 4.07 | 0.14 | -0.04 | -0.29 | 1.559 | 1.243 | 100.79 | 23.0 |
| 8.1 | 1.24 | 0.82 | 0.67 | -0.12 | -0.06 | -0.09 | 3.43 | 3.77 | 3.63 | 0.29 | -0.17 | -0.14 | 1.522 | 1.186 | 97.38 | 21.7 |
| 8.2 | 1.33 | 0.77 | 0.80 | -0.28 | 0.05 | -0.20 | 3.32 | 3.60 | 3.39 | 0.24 | -0.23 | -0.11 | 1.507 | 1.140 | 94.79 | 20.7 |
| 8.3 | 1.37 | 0.84 | 1.00 | -0.30 | 0.14 | -0.20 | 3.15 | 3.39 | 3.29 | 0.16 | -0.16 | -0.19 | 1.503 | 1.091 | 91.75 | 19.5 |
| 8.4 | 1.57 | 0.96 | 0.96 | -0.33 | 0.12 | -0.14 | 3.04 | 3.31 | 3.28 | 0.08 | -0.07 | -0.21 | 1.513 | 1.061 | 90.32 | 18.9 |
| 8.5 | 1.66 | 0.98 | 1.00 | -0.27 | 0.03 | -0.13 | 3.08 | 3.23 | 3.02 | 0.04 | -0.04 | -0.19 | 1.509 | 1.031 | 88.86 | 18.2 |
| 8.6 | 1.76 | 1.06 | 1.19 | -0.32 | -0.04 | -0.11 | 3.05 | 3.09 | 2.94 | 0.05 | -0.10 | -0.23 | 1.524 | 0.992 | 86.48 | 17.3 |
| 8.7 | 1.84 | 1.22 | 1.30 | -0.32 | -0.05 | -0.08 | 3.15 | 3.01 | 2.89 | -0.07 | -0.22 | -0.21 | 1.549 | 0.973 | 85.83 | 16.9 |
| 8.8 | 1.85 | 1.41 | 1.43 | -0.24 | 0.08 | -0.09 | 3.15 | 3.05 | 2.84 | -0.07 | -0.30 | -0.24 | 1.575 | 0.957 | 85.39 | 16.6 |
| 8.9 | 1.87 | 1.46 | 1.57 | -0.29 | 0.20 | -0.01 | 3.18 | 3.24 | 2.87 | -0.09 | -0.23 | -0.26 | 1.603 | 0.967 | 87.24 | 16.9 |
| 9.0 | 2.00 | 1.32 | 1.71 | -0.22 | 0.20 | 0.04 | 3.19 | 3.26 | 2.90 | -0.23 | -0.09 | -0.21 | 1.615 | 0.965 | 88.05 | 17.0 |
| 9.1 | 2.04 | 1.41 | 1.83 | -0.05 | 0.10 | 0.03 | 3.46 | 3.18 | 3.09 | -0.15 | -0.10 | -0.14 | 1.651 | 0.982 | 90.61 | 17.4 |
| 9.2 | 1.82 | 1.42 | 1.74 | -0.11 | 0.12 | -0.02 | 3.58 | 3.43 | 3.23 | -0.02 | -0.17 | -0.14 | 1.652 | 1.033 | 96.29 | 18.4 |
| 9.3 | 1.69 | 1.11 | 1.65 | -0.23 | 0.17 | -0.02 | 3.52 | 3.43 | 3.32 | -0.07 | -0.19 | -0.16 | 1.614 | 1.061 | 100.02 | 19.0 |
| 9.4 | 1.66 | 1.00 | 1.48 | -0.21 | 0.27 | -0.06 | 3.44 | 3.20 | 3.22 | -0.23 | -0.17 | -0.19 | 1.572 | 1.045 | 99.55 | 18.5 |
| 9.5 | 1.67 | 1.09 | 1.57 | -0.01 | 0.32 | -0.02 | 3.44 | 2.99 | 3.08 | -0.24 | -0.04 | -0.28 | 1.569 | 1.010 | 97.28 | 17.7 |
| 9.6 | 1.72 | 1.26 | 1.70 | -0.03 | 0.22 | 0.05 | 3.44 | 2.99 | 3.05 | -0.11 | 0.04 | -0.30 | 1.594 | 0.991 | 96.45 | 17.3 |
| 9.7 | 1.76 | 1.28 | 1.88 | -0.07 | 0.18 | 0.13 | 3.63 | 3.04 | 3.15 | -0.19 | -0.02 | -0.33 | 1.628 | 1.005 | 98.80 | 17.7 |
| 9.8 | 1.52 | 1.31 | 1.96 | 0.08 | 0.24 | 0.24 | 3.84 | 3.04 | 3.35 | -0.21 | 0.02 | -0.28 | 1.637 | 1.042 | 103.47 | 18.6 |
| 9.9 | 1.21 | 1.33 | 1.97 | 0.14 | 0.20 | 0.34 | 3.67 | 3.09 | 3.62 | -0.06 | 0.08 | -0.20 | 1.624 | 1.066 | 106.92 | 19.2 |
| 10.0 | 1.23 | 1.32 | 1.73 | 0.06 | 0.15 | 0.37 | 3.51 | 3.09 | 3.88 | 0.02 | 0.11 | 0.00 | 1.613 | 1.084 | 109.82 | 19.5 |
| 10.1 | 1.21 | 1.40 | 1.47 | 0.03 | 0.10 | 0.22 | 3.48 | 3.16 | 3.88 | 0.00 | 0.10 | 0.09 | 1.600 | 1.096 | 112.22 | 19.6 |
| 10.2 | 1.17 | 1.26 | 1.36 | 0.02 | 0.07 | 0.12 | 3.46 | 3.30 | 3.84 | 0.05 | 0.09 | 0.08 | 1.584 | 1.115 | 115.23 | 20.0 |
| 10.3 | 1.14 | 1.15 | 1.27 | -0.07 | 0.06 | 0.09 | 3.36 | 3.18 | 3.93 | 0.08 | 0.02 | -0.02 | 1.561 | 1.118 | 116.77 | 20.0 |
| 10.4 | 1.23 | 1.23 | 0.99 | -0.14 | 0.17 | 0.15 | 3.31 | 3.18 | 3.98 | -0.01 | 0.01 | -0.02 | 1.552 | 1.124 | 118.47 | 20.1 |
| 10.5 | 1.29 | 1.21 | 0.68 | -0.05 | 0.17 | 0.15 | 3.45 | 3.22 | 3.76 | -0.09 | 0.20 | 0.01 | 1.532 | 1.134 | 120.72 | 20.4 |
| 10.6 | 1.11 | 1.14 | 0.73 | -0.03 | -0.02 | 0.16 | 3.52 | 3.32 | 3.43 | -0.03 | 0.21 | 0.03 | 1.510 | 1.134 | 121.82 | 20.4 |
| 10.7 | 1.04 | 0.96 | 0.92 | -0.04 | -0.10 | 0.17 | 3.42 | 3.20 | 3.36 | -0.03 | 0.13 | 0.06 | 1.490 | 1.116 | 121.03 | 20.0 |
| 10.8 | 1.07 | 1.07 | 0.98 | -0.04 | -0.13 | 0.13 | 3.41 | 3.06 | 3.51 | -0.03 | 0.05 | 0.16 | 1.504 | 1.105 | 120.99 | 19.7 |
| 10.9 | 1.03 | 1.17 | 0.92 | -0.03 | -0.14 | 0.02 | 3.43 | 3.11 | 3.51 | 0.00 | -0.04 | 0.10 | 1.508 | 1.111 | 122.79 | 19.9 |
| 11.0 | 0.96 | 1.20 | 0.93 | -0.09 | -0.08 | 0.07 | 3.42 | 3.20 | 3.65 | 0.01 | -0.13 | 0.05 | 1.518 | 1.128 | 125.81 | 20.3 |
| 11.1 | 1.00 | 1.17 | 0.68 | -0.10 | -0.01 | 0.10 | 3.42 | 3.28 | 3.69 | -0.08 | -0.15 | 0.11 | 1.507 | 1.149 | 129.31 | 20.8 |
| 11.2 | 0.88 | 1.13 | 0.57 | -0.04 | 0.06 | -0.01 | 3.46 | 3.36 | 3.58 | -0.05 | -0.15 | 0.16 | 1.489 | 1.164 | 132.14 | 21.1 |
| 11.3 | 0.92 | 1.07 | 0.56 | -0.10 | 0.08 | -0.07 | 3.36 | 3.41 | 3.47 | -0.05 | -0.13 | 0.04 | 1.478 | 1.154 | 132.22 | 21.0 |
| 11.4 | 0.96 | 1.02 | 0.63 | -0.07 | 0.13 | 0.03 | 3.49 | 3.48 | 3.51 | -0.14 | -0.13 | 0.00 | 1.495 | 1.168 | 134.92 | 21.2 |
| 11.5 | 0.87 | 0.95 | 0.53 | -0.01 | 0.17 | 0.04 | 3.56 | 3.55 | 3.62 | -0.09 | -0.12 | 0.06 | 1.491 | 1.199 | 139.76 | 22.0 |
| 11.6 | 0.85 | 0.83 | 0.36 | -0.02 | 0.27 | 0.02 | 3.62 | 3.59 | 3.62 | -0.13 | -0.04 | 0.08 | 1.476 | 1.223 | 143.77 | 22.7 |
| 11.7 | 0.73 | 0.77 | 0.24 | 0.09 | 0.22 | -0.01 | 3.80 | 3.61 | 3.56 | -0.11 | 0.11 | 0.08 | 1.463 | 1.249 | 148.15 | 23.4 |
| 11.8 | 0.46 | 0.70 | 0.16 | 0.08 | 0.09 | -0.03 | 3.83 | 3.68 | 3.46 | 0.00 | 0.13 | 0.09 | 1.436 | 1.274 | 152.36 | 24.1 |
| 11.9 | 0.31 | 0.55 | 0.14 | 0.02 | 0.06 | -0.06 | 3.76 | 3.80 | 3.43 | 0.02 | 0.04 | 0.04 | 1.416 | 1.293 | 155.90 | 24.6 |
| 12.0 | 0.14 | 0.27 | 0.07 | -0.01 | 0.10 | -0.02 | 3.71 | 3.80 | 3.44 | 0.00 | 0.05 | 0.03 | 1.381 | 1.321 | 160.70 | 25.5 |
| 12.1 | 0.02 | 0.18 | -0.05 | -0.01 | 0.05 | -0.09 | 3.58 | 3.64 | 3.41 | 0.01 | 0.10 | 0.07 | 1.341 | 1.322 | 162.11 | 25.8 |
| 12.2 | 0.00 | 0.09 | -0.16 | -0.05 | -0.01 | -0.14 | 3.53 | 3.75 | 3.34 | 0.03 | 0.04 | -0.06 | 1.326 | 1.335 | 165.12 | 26.3 |
| 12.3 | -0.16 | -0.23 | -0.25 | -0.10 | 0.04 | 0.01 | 3.57 | 3.67 | 3.25 | -0.05 | -0.04 | -0.12 | 1.283 | 1.363 | 169.96 | 27.4 |
| 12.4 | -0.38 | -0.38 | -0.31 | -0.02 | 0.13 | 0.06 | 3.43 | 3.40 | 3.15 | -0.09 | 0.02 | -0.01 | 1.223 | 1.360 | 170.97 | 28.0 |
| 12.5 | -0.42 | -0.33 | -0.32 | -0.02 | 0.08 | 0.00 | 3.22 | 3.20 | 3.08 | -0.03 | 0.06 | 0.02 | 1.190 | 1.332 | 168.71 | 27.6 |
| 12.6 | -0.45 | -0.30 | -0.41 | -0.03 | 0.07 | -0.02 | 3.17 | 3.19 | 3.09 | -0.06 | 0.08 | 0.00 | 1.180 | 1.334 | 170.31 | 27.8 |
| 12.7 | -0.56 | -0.34 | -0.56 | -0.02 | 0.00 | -0.03 | 3.00 | 3.17 | 2.91 | -0.05 | 0.07 | -0.02 | 1.135 | 1.333 | 171.63 | 28.4 |
| 12.8 | -0.51 | -0.43 | -0.48 | -0.01 | 0.01 | 0.00 | 2.83 | 3.17 | 2.75 | -0.06 | -0.01 | -0.05 | 1.114 | 1.310 | 169.89 | 28.0 |
| 12.9 | -0.47 | -0.56 | -0.48 | -0.01 | 0.08 | 0.03 | 2.81 | 3.11 | 2.74 | -0.04 | -0.02 | -0.01 | 1.101 | 1.310 | 171.29 | 28.2 |
| 13.0 | -0.52 | -0.74 | -0.50 | -0.05 | 0.10 | 0.00 | 2.76 | 3.00 | 2.69 | -0.07 | 0.03 | -0.03 | 1.070 | 1.316 | 173.35 | 28.8 |
| 13.1 | -0.53 | -0.80 | -0.55 | -0.01 | 0.08 | 0.06 | 2.65 | 2.72 | 2.62 | -0.12 | 0.05 | -0.04 | 1.027 | 1.297 | 172.15 | 29.1 |
| 13.2 | -0.49 | -0.68 | -0.55 | 0.06 | 0.07 | 0.07 | 2.63 | 2.58 | 2.54 | -0.10 | 0.05 | 0.03 | 1.018 | 1.269 | 169.78 | 28.4 |
| 13.3 | -0.55 | -0.63 | -0.58 | 0.09 | 0.06 | 0.03 | 2.61 | 2.58 | 2.49 | -0.04 | 0.07 | 0.05 | 1.011 | 1.267 | 170.77 | 28.4 |
| 13.4 | -0.61 | -0.70 | -0.59 | 0.06 | 0.04 | -0.01 | 2.58 | 2.58 | 2.42 | 0.03 | 0.05 | 0.04 | 0.992 | 1.272 | 172.80 | 29.0 |
| 13.5 | -0.71 | -0.79 | -0.57 | -0.02 | 0.04 | -0.03 | 2.48 | 2.44 | 2.37 | 0.02 | 0.05 | 0.00 | 0.958 | 1.268 | 173.55 | 29.6 |
| 13.6 | -0.74 | -0.72 | -0.62 | -0.03 | 0.04 | 0.02 | 2.30 | 2.31 | 2.37 | -0.03 | 0.03 | -0.01 | 0.932 | 1.249 | 172.21 | 29.6 |
| 13.7 | -0.64 | -0.72 | -0.70 | -0.02 | 0.09 | 0.00 | 2.21 | 2.34 | 2.27 | -0.03 | 0.02 | 0.04 | 0.919 | 1.237 | 171.79 | 29.5 |
| 13.8 | -0.64 | -0.82 | -0.69 | -0.04 | 0.11 | -0.04 | 2.21 | 2.23 | 2.19 | -0.05 | 0.08 | -0.01 | 0.896 | 1.233 | 172.42 | 30.0 |
| 13.9 | -0.68 | -0.75 | -0.73 | -0.02 | 0.07 | 0.00 | 2.14 | 2.10 | 2.12 | -0.10 | 0.13 | -0.03 | 0.873 | 1.216 | 171.34 | 30.1 |
| 14.0 | -0.68 | -0.73 | -0.72 | 0.04 | 0.02 | 0.03 | 2.07 | 2.13 | 2.03 | -0.10 | 0.13 | -0.02 | 0.861 | 1.204 | 170.78 | 29.9 |
| 14.1 | -0.65 | -0.82 | -0.75 | 0.05 | -0.01 | 0.03 | 2.01 | 2.11 | 1.98 | -0.07 | 0.10 | 0.00 | 0.844 | 1.205 | 172.16 | 30.4 |
| 14.2 | -0.66 | -0.93 | -0.76 | 0.07 | 0.00 | 0.04 | 2.01 | 1.97 | 1.86 | -0.04 | 0.08 | 0.00 | 0.810 | 1.200 | 172.66 | 31.3 |
| 14.5 | -0.72 | -0.79 | -0.59 | 0.03 | -0.02 | -0.03 | 1.71 | 1.70 | 1.63 | -0.01 | 0.09 | 0.05 | 0.747 | 1.123 | 165.06 | 30.7 |
| 15.0 | -0.63 | -0.59 | -0.59 | 0.02 | -0.05 | -0.01 | 1.38 | 1.40 | 1.51 | 0.00 | 0.06 | 0.01 | 0.687 | 1.038 | 157.81 | 30.0 |
| 15.5 | -0.46 | -0.52 | -0.47 | -0.01 | -0.01 | -0.01 | 1.17 | 1.15 | 1.23 | -0.03 | 0.00 | -0.01 | 0.630 | 0.938 | 147.43 | 28.8 |
| 16.0 | -0.31 | -0.38 | -0.35 | 0.06 | 0.01 | 0.02 | 1.09 | 1.02 | 1.05 | -0.03 | -0.02 | -0.01 | 0.618 | 0.854 | 138.49 | 26.1 |
| 16.5 | -0.28 | -0.26 | -0.23 | 0.00 | 0.01 | -0.01 | 0.99 | 0.94 | 1.00 | -0.01 | 0.02 | -0.01 | 0.614 | 0.796 | 133.13 | 24.2 |
| 17.0 | -0.15 | -0.18 | -0.16 | 0.01 | -0.01 | -0.01 | 0.90 | 0.80 | 0.83 | 0.02 | 0.03 | 0.04 | 0.590 | 0.715 | 123.23 | 22.4 |
| 17.5 | 0.02 | 0.00 | -0.02 | 0.02 | -0.02 | -0.01 | 0.75 | 0.74 | 0.77 | 0.01 | 0.00 | 0.00 | 0.613 | 0.614 | 108.84 | 17.7 |
| 18.0 | 0.07 | 0.06 | 0.08 | -0.02 | -0.04 | -0.03 | 0.81 | 0.75 | 0.78 | 0.03 | -0.01 | 0.00 | 0.652 | 0.597 | 109.00 | 15.5 |
| 18.5 | 0.12 | 0.13 | 0.13 | -0.01 | 0.04 | -0.01 | 0.82 | 0.72 | 0.77 | 0.00 | -0.02 | -0.03 | 0.674 | 0.572 | 107.19 | 13.9 |
| 19.0 | 0.12 | 0.17 | 0.15 | 0.00 | 0.00 | 0.01 | 0.74 | 0.64 | 0.69 | 0.01 | 0.00 | -0.02 | 0.653 | 0.529 | 101.87 | 13.3 |
| 19.5 | 0.18 | 0.29 | 0.22 | -0.02 | 0.02 | 0.02 | 0.64 | 0.65 | 0.67 | 0.00 | 0.01 | 0.00 | 0.679 | 0.483 | 95.37 | 11.1 |
| 20.0 | 0.34 | 0.30 | 0.28 | -0.01 | 0.03 | 0.01 | 0.59 | 0.65 | 0.58 | 0.00 | 0.01 | 0.02 | 0.702 | 0.431 | 87.44 | 9.0 |
| 20.5 | 0.52 | 0.40 | 0.47 | 0.00 | 0.05 | -0.02 | 0.73 | 0.67 | 0.68 | 0.01 | 0.01 | -0.03 | 0.806 | 0.430 | 89.39 | 6.6 |
| 21.0 | 0.41 | 0.53 | 0.46 | 0.03 | 0.03 | 0.05 | 1.01 | 0.74 | 0.88 | -0.02 | 0.05 | -0.06 | 0.855 | 0.513 | 109.10 | 7.7 |
| 21.5 | 0.24 | 0.46 | 0.33 | 0.01 | -0.05 | 0.03 | 0.95 | 0.84 | 0.85 | -0.01 | 0.07 | 0.01 | 0.803 | 0.550 | 119.83 | 9.7 |
| 22.0 | 0.13 | 0.54 | 0.34 | -0.03 | -0.05 | 0.02 | 1.02 | 1.20 | 1.08 | 0.03 | 0.02 | 0.00 | 0.863 | 0.637 | 142.07 | 11.4 |
| 22.5 | -0.05 | -0.01 | -0.04 | -0.03 | 0.02 | 0.05 | 0.91 | 1.31 | 0.99 | -0.03 | -0.02 | 0.19 | 0.719 | 0.744 | 169.61 | 18.5 |
| 23.0 | -0.05 | -0.33 | 0.01 | 0.03 | -0.04 | -0.12 | 0.70 | 0.71 | 0.72 | -0.02 | -0.03 | 0.03 | 0.546 | 0.651 | 151.71 | 22.6 |
| 23.5 | -0.30 | -0.20 | -0.27 | -0.02 | 0.02 | 0.02 | 0.54 | 0.52 | 0.53 | -0.03 | 0.01 | 0.00 | 0.406 | 0.651 | 155.12 | 32.4 |

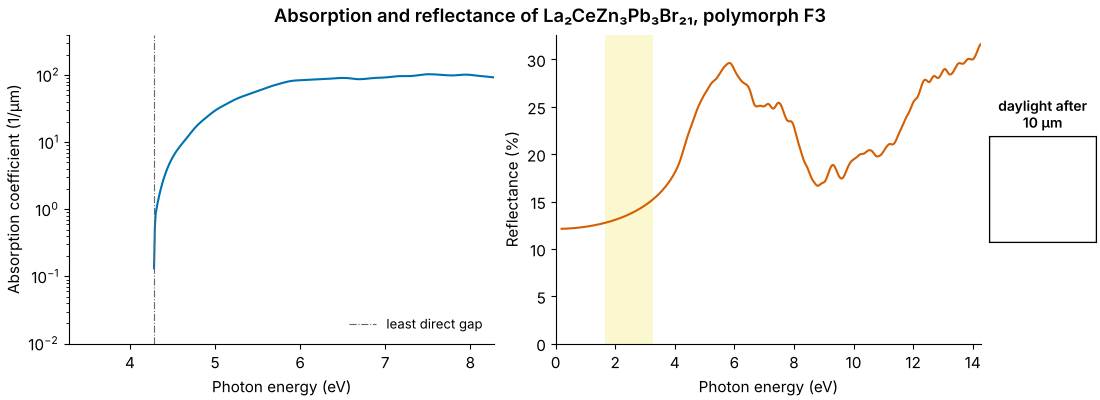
The absorption coefficient of the mean permittivity (left), and the reflectance face on as a mean over polarisations, smoothed by 0.05 eV (middle), moved up by 0.74 eV to HSE06's gap. Yellow marks the visible range. The square is the colour of daylight after 10 µm of the crystal, with no loss to reflection.

Daylight that has passed 10 µm of the crystal has the CIELAB coordinates L* 100, a* 0, b* 0, which is colourless. With no shift it has L* 100, a* 0, b* 0, which is colourless. Daylight and the eye are the CIE's standards, D65 and the observer of 1931. Excitons, which are left out, absorb below the gap, and so could colour it.

These are the most prominent peaks of the mean ε₂ between bands below 14 eV, after smoothing by 0.1 eV. The shares are those of the transitions within 0.25 eV of each, by the shells on which they start and end.

| Energy (eV) | ε₂ | Largest shares |
| --- | --- | --- |
| 5.86 | 6.89 | Br p → La f 22%, Br p → Pb p 20% and Br p → La d 12% |
| 11.82 | 3.65 | Br p → Br d 30% and Br p → Br p 20% |

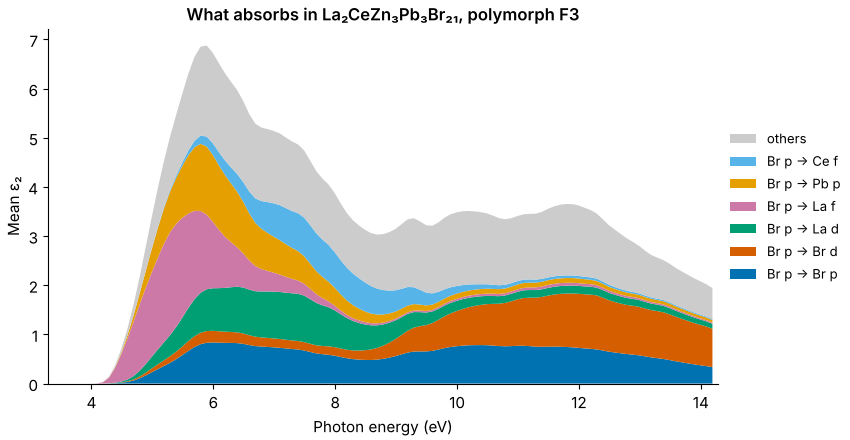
The mean ε₂, moved up by 0.74 eV to HSE06's gap, smoothed by 0.1 eV and split by the shells on which its transitions start and end. The shares are those at the coarser mesh's points, by the states' weights in the atoms' spheres.

#### Energy loss and films

A fast electron loses energy in proportion to −Im(1/ε), which peaks at a plasmon, where ε₁ passes through zero. A peak at which ε₁ stays far from zero comes from transitions between bands, and the main plasmon can lie above the range shown. Local fields, which are left out, move such peaks, and transitions above 30 eV count here only by their static part. The curve is highest near the end of its range, and isn't reliable there, since local fields can damp such a rise strongly and the calculated bands are running out.

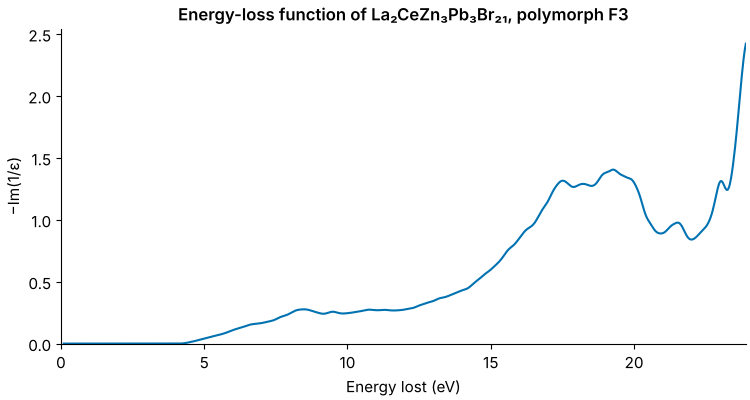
The loss function of the mean permittivity, as fast electrons would see it at small angles, moved up by 0.74 eV to HSE06's gap, smoothed by 0.1 eV.

| Peak (eV) | −Im(1/ε) | ε₁ there | ε₂ there |
| --- | --- | --- | --- |
| 19.28 | 1.41 | 0.18 | 0.65 |

A free-standing film of thickness d passes the share |(1 − r²) e^(iδ) / (1 − r² e^(2iδ))|² of the light, with r = (√ε − 1)/(√ε + 1) and δ = 2π √ε d/λ. The table gives it in %, for the mean permittivity.

| Wavelength (nm) | 50 nm | 200 nm | 1000 nm |
| --- | --- | --- | --- |
| 193 | 0.8 | 0.0 | 0.0 |
| 248 | 12.8 | 0.2 | 0.0 |
| 355 | 58.8 | 56.3 | 92.5 |
| 405 | 56.0 | 75.6 | 94.3 |
| 486 | 58.1 | 78.9 | 99.5 |
| 589 | 63.4 | 59.4 | 72.1 |
| 656 | 66.9 | 69.5 | 59.5 |
| 1064 | 82.2 | 79.8 | 96.6 |
| 1550 | 90.4 | 61.4 | 68.8 |
| 2500 | 96.0 | 68.0 | 67.1 |

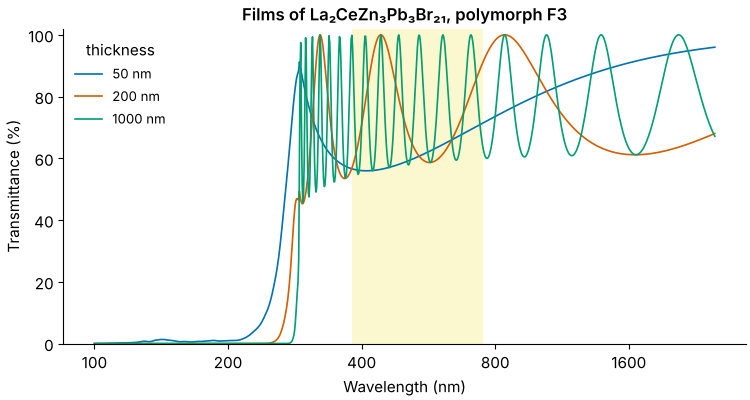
The transmittance of free-standing films of fine grains, with their interference fringes, moved up by 0.74 eV to HSE06's gap. Yellow marks the visible range.

#### Refractive index

Under the gap the principal indices are the roots of the tensor's eigenvalues, and the birefringence is the greatest less the least. The lattice's part, which lowers the index in the infrared, is left out.

| Wavelength (nm) | Least | Middle | Greatest | Mean | Birefringence |
| --- | --- | --- | --- | --- | --- |
| 355 | 2.289 | 2.337 | 2.348 | 2.325 | 0.060 |
| 405 | 2.213 | 2.257 | 2.266 | 2.245 | 0.053 |
| 486 | 2.151 | 2.191 | 2.198 | 2.180 | 0.047 |
| 589 | 2.113 | 2.150 | 2.157 | 2.140 | 0.044 |
| 656 | 2.098 | 2.135 | 2.141 | 2.125 | 0.043 |
| 1064 | 2.063 | 2.098 | 2.103 | 2.088 | 0.040 |
| 1550 | 2.052 | 2.087 | 2.092 | 2.077 | 0.039 |
| 2500 | 2.047 | 2.081 | 2.086 | 2.071 | 0.039 |
| 5000 | 2.044 | 2.078 | 2.083 | 2.068 | 0.039 |

The Abbe number is (n₅₈₉ − 1)/(n₄₈₆ − n₆₅₆) = 1.1399/0.05568 = 20. Infrared phonons and excitons, which are missing, would both lower it.

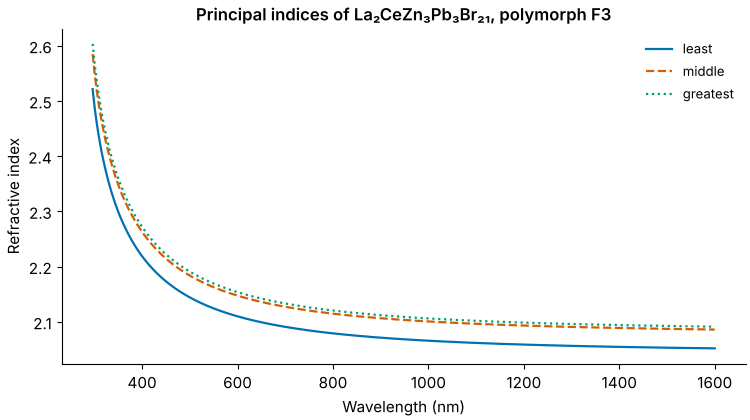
The three principal refractive indices where the crystal doesn't absorb by direct transitions, moved up by 0.74 eV to HSE06's gap. The lattice's part is left out.

Up to 3.21 eV the mean permittivity fits Sellmeier's form n² = 2.1529 + 2.1219 λ²/(λ² − 0.04354), with λ in µm, and misses by 4.4e-04 as a root mean square. From it come the group index, n − λ dn/dλ, and the dispersion of the group velocity, λ³/(2πc²) d²n/dλ². The lattice's part, which turns the dispersion negative in the infrared, is left out.

| Wavelength (nm) | Index | Group index | Dispersion (fs²/mm) |
| --- | --- | --- | --- |
| 405 | 2.245 | 2.710 | 1413 |
| 486 | 2.180 | 2.450 | 877 |
| 589 | 2.140 | 2.303 | 594 |
| 656 | 2.125 | 2.250 | 493 |
| 1064 | 2.088 | 2.130 | 250 |
| 1550 | 2.077 | 2.096 | 162 |
| 2500 | 2.071 | 2.078 | 97 |

#### Error bars

Each value was found again from the coarser mesh's spectrum, and with the gap raised by its own error bar. Its error bar is the root of the sum of the two changes' squares. That covers the sampling of the Brillouin zone alone, and not along a₃, where both meshes have the same count. The last column has each value with r²SCAN+rVV10+U's own gap, and so shows how much it hangs on the functional. Neither covers excitons, local fields or the lattice's motion.

|  | Finer mesh | Coarser mesh | Gap raised by its error bar | ± | With no shift |
| --- | --- | --- | --- | --- | --- |
| Mean electronic permittivity after the shift | 4.274 | 4.284 | 4.269 | 0.011 | 4.623 |
| Least principal permittivity | 4.175 | 4.213 | 4.170 | 0.038 | 4.508 |
| Greatest principal permittivity | 4.335 | 4.335 | 4.329 | 0.005 | 4.693 |
| Mean index at 589 nm | 2.1399 | 2.1426 | 2.1383 | 0.0031 | 2.2565 |
| Birefringence at 589 nm without local fields | 0.0440 | 0.0339 | 0.0439 | 0.0101 | 0.0517 |
| Abbe number | 20.5 | 20.4 | 20.6 | 0.1 | 14.3 |
| Energy at which absorption first reaches 1 per µm (eV) | 4.311 | 4.296 | 4.323 | 0.019 | 3.584 |
| Absorption 0.5 eV above the least direct gap (1/µm) | 17.39 | 17.27 | 17.44 | 0.13 | 14.60 |
| Absorption 1 eV above the least direct gap (1/µm) | 46.04 | 41.92 | 46.14 | 4.12 | 39.34 |
| Reflectance at 589 nm (%) | 13.18 | 13.22 | 13.16 | 0.05 | 14.89 |

The error bar of HSE06's gaps is the 0.0120 eV between its two meshes, and covers the mesh alone.

#### Limits

The filling of the f shell comes from one start, and other fillings weren't searched here.

The shift rests on HSE06. Another hybrid can give another gap, which the error bars don't cover.

Local fields differ between the axes, so they can change the birefringence by far more than its error bar here. A self-consistent response to a field includes them, and this spectrum doesn't.

Gaussians at a few k-points give the absorption just above the edge as separate bumps, and what they spill under the least direct gap is cut from ε₂ but kept in ε₁. So the onset and any thin film's efficiency are rough.

Transitions within an open shell (d–d or f–f), which are weak but can set a crystal's colour, aren't described by independent electrons. Nor are the multiplets and the pull of a hole left in such a shell, so an edge that starts on one is rough.



Not in the ±: with an open f shell, so large a change of the gap by spin–orbit coupling may partly be a change of that shell's filling, which wasn't tested.

Further known sources of error: the limited number of empty bands.

